# Simulated properties of Cs3K4Hg9Au2Cl27, polymorph S17

The nominal charges in Cs3K4Hg9Au2Cl27 are Cs +1, K +1, Hg +2, Au +1 and Cl -1. A structure search gave the polymorphs and their orderings their names. “The learned potential” is the interatomic potential of that search. Our DFT code, like VASP, is a plane-wave DFT code. These logs supplement a report on the compound, whose other calculations supply the inputs that aren't derived here.

S17, an ordered state, as relaxed in r²SCAN+rVV10 with no U, in fractional coordinates:
P1; a 9.174, b 9.207, c 15.868, α 98.5, β 101.5, γ 92.9
Cs 0.436 0.140 0.935
Cs 0.584 0.858 0.222
Cs 0.287 0.423 0.648
K 0.859 0.295 0.795
K 0.012 0.986 0.074
K 0.166 0.728 0.363
K 0.706 0.553 0.507
Hg 0.572 0.370 0.222
Hg 0.997 0.779 0.787
Hg 0.252 0.606 0.952
Hg 0.619 0.674 0.918
Hg 0.936 0.140 0.435
Hg 0.299 0.911 0.647
Hg 0.574 0.058 0.519
Hg 0.874 0.501 0.083
Hg 0.298 0.222 0.351
Au 0.077 0.358 0.218
Au 0.794 0.922 0.652
Cl 0.261 0.092 0.498
Cl 0.936 0.641 0.935
Cl 0.607 0.761 0.669
Cl 0.651 0.291 0.606
Cl 0.021 0.014 0.874
Cl 0.885 0.198 0.228
Cl 0.941 0.552 0.694
Cl 0.421 0.167 0.143
Cl 0.144 0.719 0.559
Cl 0.727 0.561 0.311
Cl 0.450 0.114 0.727
Cl 0.610 0.188 0.372
Cl 0.358 0.464 0.430
Cl 0.989 0.392 0.469
Cl 0.673 0.902 0.009
Cl 0.882 0.888 0.400
Cl 0.574 0.451 0.823
Cl 0.220 0.989 0.264
Cl 0.314 0.764 0.811
Cl 0.264 0.520 0.201
Cl 0.558 0.517 0.059
Cl 0.297 0.829 0.048
Cl 0.931 0.729 0.176
Cl 0.986 0.083 0.641
Cl 0.850 0.266 0.996
Cl 0.514 0.817 0.440
Cl 0.198 0.378 0.861
Cs has 10 or 11 Cl at 3.30–4.04 Å (uncounted ones from 4.09); K has 8 Cl at 3.10–3.66 Å; Hg has 2 or 3 Cl at 2.31–2.84 Å (uncounted ones from 2.84); Au has 2 Cl at 2.29 Å.
By those neighbours, the Cs polyhedra share corners and faces with one another and form chains; the K polyhedra share corners and edges with one another and form sheets; no two Hg share an anion; no two Au share an anion. All the bonds between cations and anions together form a three-dimensional network.

A calculation below may use another cell or other axes, or relax the structure again.

## Charges and bonding of Cs3K4Hg9Au2Cl27 in polymorph S17

It is one ordered structure, in space group P-1.

Bader's analysis divides space at the surfaces across which the electron density has no gradient, so that each nucleus has a basin. The basins were found in the density of all electrons, rebuilt from the projector-augmented waves, with the weights of Yu and Trinkle in critic2. The smooth valence density was then added up in them, since a grid can't resolve the cusps at the nuclei.

The cell has 45 atoms, and these vectors in Å, which fix the axes x, y and z and all fractional coordinates: a₁ = (9.2071, -0.0180, 0.0639); a₂ = (-0.4519, 9.1625, -0.0219); a₃ = (-2.4718, -3.2425, 15.3356). The density is that of r²SCAN+rVV10 in VASP at 600 eV, on a 3×3×2 mesh of k-points, and is tabulated on a grid of 144×144×240 points.

```
       N       E                     dE             d eps       ncg     rms          rms(c)
DAV:   1    -0.860097882431E+03   -0.86010E+03   -0.98444E+00  7920   0.138E+01    0.759E+00
DAV:   2    -0.860084990729E+03    0.12892E-01   -0.51488E-01  9840   0.365E+00    0.498E+00
DAV:   3    -0.860092293128E+03   -0.73024E-02   -0.13608E-01 10080   0.170E+00    0.102E+00
DAV:   4    -0.860090668118E+03    0.16250E-02   -0.19197E-02  9885   0.866E-01    0.766E-01
DAV:   5    -0.860090936115E+03   -0.26800E-03   -0.54603E-03 10635   0.329E-01    0.225E-01
DAV:   6    -0.860090854465E+03    0.81650E-04   -0.89888E-04  9525   0.211E-01    0.104E-01
DAV:   7    -0.860090895197E+03   -0.40732E-04   -0.19354E-04  8880   0.566E-02    0.587E-02
DAV:   8    -0.860090889380E+03    0.58165E-05   -0.14158E-05  4470   0.279E-02
   1 F= -.86009089E+03 E0= -.86009089E+03  d E =-.571936-104
```

This is critic2's table, with the atoms in order of atomic number. Volumes are in bohr³, each of 0.14818 Å³. The last column has the valence electrons in each basin, and the columns cp, ncp and mult, which label the sites, aren't used. Nor are Pop and Lap, the sums of the whole density and its Laplacian, which the cusps spoil.

```
* Integrated atomic properties
# Integrable properties 1 to 4
# Id   cp   ncp   Name  Z   mult     Volume            Pop             Lap          electrons
  1    1    1      Cl   17  --   1.89057266E+02  1.72215315E+01  1.53073487E+00  7.65193045E+00
  2    2    2      Cl   17  --   1.96692064E+02  1.73385273E+01 -3.28809414E+00  7.65718545E+00
  3    3    3      Cl   17  --   2.22797181E+02  1.69645629E+01  5.75447557E+00  7.51032847E+00
  4    4    4      Cl   17  --   2.03327257E+02  1.72965870E+01  3.40489941E-01  7.51755018E+00
  5    5    5      Cl   17  --   2.31848692E+02  1.84336981E+01 -2.62835963E+00  7.51923747E+00
  6    6    6      Cl   17  --   2.09960038E+02  1.70583768E+01  2.23466754E-01  7.51508345E+00
  7    7    7      Cl   17  --   2.04500892E+02  1.69643282E+01 -4.79275057E-02  7.50542723E+00
  8    8    8      Cl   17  --   2.11585679E+02  1.72398750E+01  1.71377862E+00  7.49718903E+00
  9    9    9      Cl   17  --   2.06358104E+02  1.71804600E+01 -1.84988352E-01  7.48406002E+00
  10   10   10     Cl   17  --   2.06386314E+02  1.73332180E+01 -9.69730124E-01  7.48421432E+00
  11   11   11     Cl   17  --   2.11692370E+02  1.70914814E+01 -2.78276248E-02  7.49680444E+00
  12   12   12     Cl   17  --   1.89150991E+02  1.75697725E+01  1.43168287E+00  7.65185652E+00
  13   13   13     Cl   17  --   2.07301638E+02  1.71991958E+01 -8.27351503E-01  7.51922639E+00
  14   14   14     Cl   17  --   2.05598336E+02  1.69699617E+01  1.22504544E+00  7.48669091E+00
  15   15   15     Cl   17  --   2.18483399E+02  1.84282616E+01 -1.34208084E+00  7.51263422E+00
  16   16   16     Cl   17  --   2.05528661E+02  1.85844423E+01  7.68892455E-01  7.48666312E+00
  17   17   17     Cl   17  --   2.02275899E+02  1.71736030E+01 -4.78351351E-01  7.50129717E+00
  18   18   18     Cl   17  --   2.03341160E+02  1.70318155E+01 -2.42205373E-01  7.51719870E+00
  19   19   19     Cl   17  --   2.06358157E+02  1.76883926E+01  7.31000993E-01  7.66198408E+00
  20   20   20     Cl   17  --   2.22638423E+02  1.78913820E+01 -4.66149073E-01  7.51037597E+00
  21   21   21     Cl   17  --   2.06308348E+02  1.74848990E+01  9.16894153E-01  7.66190273E+00
  22   22   22     Cl   17  --   2.02328391E+02  1.70548899E+01  5.31907877E-01  7.50121977E+00
  23   23   23     Cl   17  --   2.04437434E+02  1.87630522E+01 -2.37533645E-01  7.50524292E+00
  24   24   24     Cl   17  --   2.09806123E+02  2.00825930E+01 -5.98805242E-01  7.51494851E+00
  25   25   25     Cl   17  --   2.31854359E+02  1.72034410E+01 -7.72657796E-02  7.51919923E+00
  26   26   26     Cl   17  --   2.07357195E+02  1.71805257E+01 -9.05743266E-01  7.51927338E+00
  27   27   27     Cl   17  --   2.18365660E+02  1.69987718E+01  4.00028620E-01  7.51252787E+00
  28   28   28     K    19  --   1.43852056E+02  1.78040635E+01  7.48655156E-01  8.12836366E+00
  29   29   29     K    19  --   1.43839300E+02  1.88760193E+01  1.25353515E+00  8.12834002E+00
  30   30   30     K    19  --   1.44546075E+02  1.83841098E+01  4.72381483E-01  8.12651513E+00
  31   31   31     K    19  --   1.44536635E+02  1.74917987E+01 -3.11688467E-01  8.12650150E+00
  32   32   32     Cs   55  --   2.54434307E+02  5.22501054E+01  4.58305004E-01  8.12300524E+00
  33   33   33     Cs   55  --   2.46292710E+02  5.22305795E+01  1.77154426E+00  8.12032918E+00
  34   34   34     Cs   55  --   2.46248574E+02  5.22228942E+01  6.40715893E-01  8.12035768E+00
  35   35   35     Au   79  --   1.90309509E+02  7.58661691E+01  1.63660953E+00  1.87220496E+01
  36   36   36     Au   79  --   1.90363415E+02  7.39913557E+01  4.48326605E-02  1.87219412E+01
  37   37   37     Hg   80  --   1.57984184E+02  7.48329677E+01 -5.55387206E-02  1.91283872E+01
  38   38   38     Hg   80  --   1.55280744E+02  7.65947843E+01 -9.14426423E-01  1.91521722E+01
  39   39   39     Hg   80  --   1.60263466E+02  7.41899417E+01 -3.84731124E-01  1.91300757E+01
  40   40   40     Hg   80  --   1.60224855E+02  8.20221189E+01 -1.82050068E+00  1.91299119E+01
  41   41   41     Hg   80  --   1.56584976E+02  7.50861034E+01  1.51451093E+00  1.91305650E+01
  42   42   42     Hg   80  --   1.58056101E+02  7.86529410E+01 -3.99743704E-01  1.91285197E+01
  43   43   43     Hg   80  --   1.46023464E+02  7.26662845E+01 -2.51557545E-01  1.91547903E+01
  44   44   44     Hg   80  --   1.55261368E+02  8.49602290E+01 -2.01740410E+00  1.91522376E+01
  45   45   45     Hg   80  --   1.46056216E+02  8.35160056E+01 -5.63148402E+00  1.91546880E+01
------------------------------------------------------------------------------------------------
  Sum                            8.73549799E+03  1.55506612E+03  2.08189022E-12  4.70000003E+02
```

critic2 took 14.9 s, reading the grids included, with 16 threads (AMD EPYC).

The basins hold 470.000 of the cell's 470 valence electrons, and fill 1294.47 of its 1294.47 Å³. An atom's charge is the valence count that the calculation gives it, less the electrons N in its basin. Its radius is that of a sphere of the basin's volume.

| Site | Atoms | Fractional position | Valence | N | Charge (e) | Volume (Å³) | Radius (Å) |
| --- | --- | --- | --- | --- | --- | --- | --- |
| Cs1 | 1 | 0.860 0.564 0.065 | 9 | 8.123 | +0.877 | 37.70 | 2.08 |
| Cs2 | 1 | 0.142 0.416 0.778 | 9 | 8.120 | +0.880 | 36.50 | 2.06 |
| Cs3 | 1 | 0.577 0.713 0.352 | 9 | 8.120 | +0.880 | 36.49 | 2.06 |
| K1 | 1 | 0.705 0.141 0.205 | 9 | 8.128 | +0.872 | 21.32 | 1.72 |
| K2 | 1 | 0.014 0.988 0.926 | 9 | 8.128 | +0.872 | 21.31 | 1.72 |
| K3 | 1 | 0.272 0.834 0.637 | 9 | 8.127 | +0.873 | 21.42 | 1.72 |
| K4 | 1 | 0.447 0.294 0.493 | 9 | 8.127 | +0.873 | 21.42 | 1.72 |
| Hg1 | 1 | 0.630 0.428 0.778 | 20 | 19.128 | +0.872 | 23.41 | 1.77 |
| Hg2 | 1 | 0.221 0.003 0.213 | 20 | 19.152 | +0.848 | 23.01 | 1.76 |
| Hg3 | 1 | 0.394 0.748 0.048 | 20 | 19.130 | +0.870 | 23.75 | 1.78 |
| Hg4 | 1 | 0.326 0.381 0.082 | 20 | 19.130 | +0.870 | 23.74 | 1.78 |
| Hg5 | 1 | 0.860 0.064 0.565 | 20 | 19.131 | +0.869 | 23.20 | 1.77 |
| Hg6 | 1 | 0.089 0.701 0.353 | 20 | 19.128 | +0.872 | 23.42 | 1.77 |
| Hg7 | 1 | 0.942 0.426 0.481 | 20 | 19.155 | +0.845 | 21.64 | 1.73 |
| Hg8 | 1 | 0.499 0.126 0.917 | 20 | 19.152 | +0.848 | 23.01 | 1.76 |
| Hg9 | 1 | 0.778 0.702 0.649 | 20 | 19.155 | +0.845 | 21.64 | 1.73 |
| Au1 | 1 | 0.642 0.923 0.782 | 19 | 18.722 | +0.278 | 28.20 | 1.89 |
| Au2 | 1 | 0.078 0.206 0.348 | 19 | 18.722 | +0.278 | 28.21 | 1.89 |
| Cl1 | 1 | 0.908 0.739 0.502 | 7 | 7.652 | -0.652 | 28.02 | 1.88 |
| Cl2 | 1 | 0.359 0.064 0.065 | 7 | 7.657 | -0.657 | 29.15 | 1.91 |
| Cl3 | 1 | 0.239 0.393 0.331 | 7 | 7.510 | -0.510 | 33.02 | 1.99 |
| Cl4 | 1 | 0.709 0.349 0.394 | 7 | 7.518 | -0.518 | 30.13 | 1.93 |
| Cl5 | 1 | 0.986 0.979 0.126 | 7 | 7.519 | -0.519 | 34.36 | 2.02 |
| Cl6 | 1 | 0.802 0.115 0.772 | 7 | 7.515 | -0.515 | 31.11 | 1.95 |
| Cl7 | 1 | 0.448 0.059 0.306 | 7 | 7.505 | -0.505 | 30.30 | 1.93 |
| Cl8 | 1 | 0.833 0.579 0.857 | 7 | 7.497 | -0.497 | 31.35 | 1.96 |
| Cl9 | 1 | 0.281 0.856 0.441 | 7 | 7.484 | -0.484 | 30.58 | 1.94 |
| Cl10 | 1 | 0.439 0.273 0.689 | 7 | 7.484 | -0.484 | 30.58 | 1.94 |
| Cl11 | 1 | 0.886 0.550 0.273 | 7 | 7.497 | -0.497 | 31.37 | 1.96 |
| Cl12 | 1 | 0.812 0.390 0.628 | 7 | 7.652 | -0.652 | 28.03 | 1.88 |
| Cl13 | 1 | 0.536 0.642 0.570 | 7 | 7.519 | -0.519 | 30.72 | 1.94 |
| Cl14 | 1 | 0.608 0.011 0.531 | 7 | 7.487 | -0.487 | 30.47 | 1.94 |
| Cl15 | 1 | 0.098 0.327 0.991 | 7 | 7.513 | -0.513 | 32.38 | 1.98 |
| Cl16 | 1 | 0.112 0.118 0.600 | 7 | 7.487 | -0.487 | 30.46 | 1.94 |
| Cl17 | 1 | 0.549 0.426 0.177 | 7 | 7.501 | -0.501 | 29.97 | 1.93 |
| Cl18 | 1 | 0.011 0.780 0.736 | 7 | 7.517 | -0.517 | 30.13 | 1.93 |
| Cl19 | 1 | 0.236 0.686 0.189 | 7 | 7.662 | -0.662 | 30.58 | 1.94 |
| Cl20 | 1 | 0.480 0.736 0.799 | 7 | 7.510 | -0.510 | 32.99 | 1.99 |
| Cl21 | 1 | 0.483 0.442 0.941 | 7 | 7.662 | -0.662 | 30.57 | 1.94 |
| Cl22 | 1 | 0.171 0.703 0.952 | 7 | 7.501 | -0.501 | 29.98 | 1.93 |
| Cl23 | 1 | 0.271 0.069 0.824 | 7 | 7.505 | -0.505 | 30.29 | 1.93 |
| Cl24 | 1 | 0.917 0.014 0.359 | 7 | 7.515 | -0.515 | 31.09 | 1.95 |
| Cl25 | 1 | 0.734 0.150 0.004 | 7 | 7.519 | -0.519 | 34.36 | 2.02 |
| Cl26 | 1 | 0.183 0.486 0.560 | 7 | 7.519 | -0.519 | 30.73 | 1.94 |
| Cl27 | 1 | 0.622 0.802 0.139 | 7 | 7.513 | -0.513 | 32.36 | 1.98 |

For an error bar the charges were found again in r²SCAN with lighter settings: 500 eV, a 2×2×1 mesh, a grid of 120×108×192 points and no rVV10.

```
* Integrated atomic properties
# Integrable properties 1 to 4
# Id   cp   ncp   Name  Z   mult     Volume            Pop             Lap          electrons
  1    1    1      Cl   17  --   1.88797506E+02  1.72294856E+01 -2.14955820E+00  7.65225347E+00
  2    2    2      Cl   17  --   1.96137807E+02  1.74339929E+01 -3.89571239E+00  7.65703406E+00
  3    3    3      Cl   17  --   2.22439247E+02  1.67117624E+01  5.23697224E+00  7.51082290E+00
  4    4    4      Cl   17  --   2.03311095E+02  1.71934270E+01  9.67130667E-01  7.51845579E+00
  5    5    5      Cl   17  --   2.32154722E+02  1.73032158E+01  1.74879370E+00  7.52078313E+00
  6    6    6      Cl   17  --   2.09722403E+02  1.69820113E+01 -6.07088182E-01  7.51570733E+00
  7    7    7      Cl   17  --   2.04469239E+02  1.69675973E+01 -4.98857278E-01  7.50624905E+00
  8    8    8      Cl   17  --   2.11937826E+02  1.68412298E+01  9.81373449E-01  7.49794074E+00
  9    9    9      Cl   17  --   2.06733916E+02  1.67476118E+01  2.67767990E-01  7.48486773E+00
  10   10   10     Cl   17  --   2.06772319E+02  1.66746796E+01  1.51754634E-01  7.48505169E+00
  11   11   11     Cl   17  --   2.12038916E+02  1.67577591E+01  1.89454477E+00  7.49752404E+00
  12   12   12     Cl   17  --   1.88895380E+02  1.70557459E+01 -1.58966483E+00  7.65219167E+00
  13   13   13     Cl   17  --   2.07348861E+02  1.68024548E+01 -9.46914343E-01  7.52058028E+00
  14   14   14     Cl   17  --   2.05412674E+02  1.87710150E+01 -7.55521647E-01  7.48718264E+00
  15   15   15     Cl   17  --   2.18516704E+02  1.70058137E+01  1.17638845E+00  7.51341018E+00
  16   16   16     Cl   17  --   2.05344100E+02  1.69646923E+01 -8.24733856E-01  7.48722776E+00
  17   17   17     Cl   17  --   2.02169942E+02  2.31716725E+01  4.12291955E-01  7.50194108E+00
  18   18   18     Cl   17  --   2.03325842E+02  1.71800630E+01  1.07935621E+00  7.51809695E+00
  19   19   19     Cl   17  --   2.06297373E+02  1.77038410E+01 -1.84415664E+00  7.66311622E+00
  20   20   20     Cl   17  --   2.22277506E+02  1.66385210E+01  5.43682643E+00  7.51087575E+00
  21   21   21     Cl   17  --   2.06243287E+02  1.77461586E+01 -2.26414796E+00  7.66303350E+00
  22   22   22     Cl   17  --   2.02223062E+02  1.75225016E+01  3.30295283E-01  7.50177488E+00
  23   23   23     Cl   17  --   2.04406262E+02  1.67049063E+01  1.65289513E-01  7.50607435E+00
  24   24   24     Cl   17  --   2.09578082E+02  1.71404484E+01 -2.09858639E-01  7.51557798E+00
  25   25   25     Cl   17  --   2.32166922E+02  1.92786771E+01  1.94269218E+00  7.52079134E+00
  26   26   26     Cl   17  --   2.07400477E+02  1.68469806E+01 -2.94125039E+00  7.52060181E+00
  27   27   27     Cl   17  --   2.18399223E+02  1.67990214E+01  2.16404112E+00  7.51331486E+00
  28   28   28     K    19  --   1.43997302E+02  1.75617098E+01 -1.67294070E+00  8.12703845E+00
  29   29   29     K    19  --   1.43989977E+02  1.79565265E+01 -7.50384007E-01  8.12704493E+00
  30   30   30     K    19  --   1.44818715E+02  1.80118822E+01 -3.12979286E-01  8.12527009E+00
  31   31   31     K    19  --   1.44808644E+02  1.81433779E+01 -7.24119838E-01  8.12524232E+00
  32   32   32     Cs   55  --   2.54846608E+02  5.27139466E+01 -1.73806133E+00  8.12161351E+00
  33   33   33     Cs   55  --   2.46460972E+02  5.38610018E+01 -1.21940451E+00  8.11893567E+00
  34   34   34     Cs   55  --   2.46415706E+02  5.27115859E+01 -6.43996458E-01  8.11896662E+00
  35   35   35     Au   79  --   1.90171729E+02  7.43022059E+01 -3.21914676E-01  1.87217105E+01
  36   36   36     Au   79  --   1.90220901E+02  7.27221411E+01 -1.31526321E-01  1.87216014E+01
  37   37   37     Hg   80  --   1.57786387E+02  7.35228106E+01  7.87221539E-01  1.91270895E+01
  38   38   38     Hg   80  --   1.55417254E+02  7.23717803E+01 -4.45519706E-01  1.91511518E+01
  39   39   39     Hg   80  --   1.60040556E+02  7.97224912E+01 -2.21000879E+00  1.91285921E+01
  40   40   40     Hg   80  --   1.60006165E+02  8.24688050E+01 -5.75594178E-01  1.91283370E+01
  41   41   41     Hg   80  --   1.56533468E+02  7.42318907E+01 -6.90228952E-01  1.91287294E+01
  42   42   42     Hg   80  --   1.57858480E+02  7.66767300E+01  1.28385915E+00  1.91272298E+01
  43   43   43     Hg   80  --   1.46089968E+02  8.09221621E+01  2.79818523E+00  1.91539340E+01
  44   44   44     Hg   80  --   1.55390138E+02  7.37744168E+01 -3.62508662E-01  1.91511836E+01
  45   45   45     Hg   80  --   1.46124323E+02  7.30707947E+01  1.50186725E+00  1.91538537E+01
------------------------------------------------------------------------------------------------
  Sum                            8.73549799E+03  1.53492154E+03 -1.30540023E-12  4.70000006E+02
```

critic2 took 5.5 s, reading the grids included, with 16 threads (Intel(R) Xeon(R) Processor).

Then they were found with those settings in the hybrid HSE06.

```
       N       E                     dE             d eps       ncg     rms          rms(c)
DAV:   1    -0.147421282632E+03   -0.14742E+03   -0.52331E+00  2730   0.110E+01    0.221E+01
DAV:   2    -0.147495732197E+03   -0.74450E-01   -0.53216E-01  3495   0.283E+00    0.189E+01
DAV:   3    -0.147490362849E+03    0.53693E-02   -0.40404E-02  3660   0.846E-01    0.149E+01
DAV:   4    -0.147486247746E+03    0.41151E-02   -0.81090E-03  2370   0.366E-01    0.114E+01
DAV:   5    -0.147484942275E+03    0.13055E-02   -0.23504E-03  1440   0.244E-01    0.863E+00
DAV:   6    -0.147484660478E+03    0.28180E-03   -0.35029E-03  1890   0.267E-01    0.656E+00
DAV:   7    -0.147484666043E+03   -0.55641E-05   -0.12420E-03  1230   0.211E-01    0.499E+00
DAV:   8    -0.147484728024E+03   -0.61982E-04   -0.10568E-03  1200   0.214E-01    0.381E+00
DAV:   9    -0.147484823364E+03   -0.95340E-04   -0.96400E-04  1215   0.188E-01    0.291E+00
DAV:  10    -0.147484903909E+03   -0.80545E-04   -0.64857E-04  1155   0.182E-01    0.224E+00
DAV:  11    -0.147484971904E+03   -0.67995E-04   -0.51943E-04  1155   0.148E-01    0.172E+00
DAV:  12    -0.147485019759E+03   -0.47856E-04   -0.35938E-04  1155   0.138E-01    0.133E+00
DAV:  13    -0.147485053921E+03   -0.34162E-04   -0.26225E-04  1140   0.112E-01    0.103E+00
DAV:  14    -0.147485077023E+03   -0.23102E-04   -0.18310E-04  1110   0.986E-02
   1 F= -.14748508E+03 E0= -.14748508E+03  d E =-.291375E-26
```

```
* Integrated atomic properties
# Integrable properties 1 to 4
# Id   cp   ncp   Name  Z   mult     Volume            Pop             Lap          electrons
  1    1    1      Cl   17  --   1.89425922E+02  1.72435348E+01 -2.02065006E+00  7.66615179E+00
  2    2    2      Cl   17  --   1.96784524E+02  1.74478849E+01 -3.84627021E+00  7.67079136E+00
  3    3    3      Cl   17  --   2.23344940E+02  1.67238228E+01  4.40618095E+00  7.52287930E+00
  4    4    4      Cl   17  --   2.03476195E+02  1.72001327E+01  9.82311992E-01  7.52494371E+00
  5    5    5      Cl   17  --   2.32520920E+02  1.73105751E+01  1.73106173E+00  7.52814016E+00
  6    6    6      Cl   17  --   2.10487782E+02  1.69946747E+01 -3.63303112E-01  7.52824476E+00
  7    7    7      Cl   17  --   2.04652554E+02  1.69743971E+01 -4.93340737E-01  7.51293516E+00
  8    8    8      Cl   17  --   2.12457676E+02  1.68494094E+01  7.97907751E-01  7.50635976E+00
  9    9    9      Cl   17  --   2.07048016E+02  1.67551328E+01 -1.00873431E-02  7.49250084E+00
  10   10   10     Cl   17  --   2.07086406E+02  1.66822188E+01 -1.73648466E-01  7.49267555E+00
  11   11   11     Cl   17  --   2.12558630E+02  1.67659271E+01  1.23091593E+00  7.50595695E+00
  12   12   12     Cl   17  --   1.89524416E+02  1.70698241E+01 -1.50708557E+00  7.66610195E+00
  13   13   13     Cl   17  --   2.07570369E+02  1.68092928E+01 -9.11983789E-01  7.52723796E+00
  14   14   14     Cl   17  --   2.05726743E+02  1.87787521E+01 -3.73561299E-01  7.49492857E+00
  15   15   15     Cl   17  --   2.18953014E+02  1.70121815E+01  1.13502348E+00  7.52008433E+00
  16   16   16     Cl   17  --   2.05656540E+02  1.69724545E+01 -4.91463550E-01  7.49498590E+00
  17   17   17     Cl   17  --   2.02365081E+02  2.31787471E+01  4.01132797E-01  7.50926285E+00
  18   18   18     Cl   17  --   2.03491724E+02  1.71868032E+01  1.08314775E+00  7.52460709E+00
  19   19   19     Cl   17  --   2.07099506E+02  1.77198068E+01 -1.84973472E+00  7.67929535E+00
  20   20   20     Cl   17  --   2.23185354E+02  1.66505931E+01  4.85436578E+00  7.52291470E+00
  21   21   21     Cl   17  --   2.07046220E+02  1.77621433E+01 -2.44336271E+00  7.67922636E+00
  22   22   22     Cl   17  --   2.02418472E+02  1.75296806E+01  3.00076923E-01  7.50911032E+00
  23   23   23     Cl   17  --   2.04589007E+02  1.67117234E+01  1.52105135E-01  7.51276108E+00
  24   24   24     Cl   17  --   2.10342126E+02  1.71530907E+01  1.31772795E-01  7.52813466E+00
  25   25   25     Cl   17  --   2.32534401E+02  1.92860096E+01  1.92116777E+00  7.52812406E+00
  26   26   26     Cl   17  --   2.07622040E+02  1.68538269E+01 -2.90425173E+00  7.52726678E+00
  27   27   27     Cl   17  --   2.18833495E+02  1.68053828E+01  2.14154636E+00  7.51998749E+00
  28   28   28     K    19  --   1.44312333E+02  1.75611658E+01 -1.68672545E+00  8.12626221E+00
  29   29   29     K    19  --   1.44304845E+02  1.79560197E+01 -7.54661167E-01  8.12626236E+00
  30   30   30     K    19  --   1.45168274E+02  1.80113672E+01 -3.30323647E-01  8.12450570E+00
  31   31   31     K    19  --   1.45158291E+02  1.81428778E+01 -7.26601518E-01  8.12447984E+00
  32   32   32     Cs   55  --   2.54400683E+02  5.27114528E+01 -1.76142602E+00  8.11938508E+00
  33   33   33     Cs   55  --   2.46063849E+02  5.38583149E+01 -1.09519022E+00  8.11610531E+00
  34   34   34     Cs   55  --   2.46019782E+02  5.27088536E+01 -6.06978132E-01  8.11614210E+00
  35   35   35     Au   79  --   1.89224131E+02  7.42949494E+01 -5.70628573E-01  1.87143419E+01
  36   36   36     Au   79  --   1.89277063E+02  7.27150454E+01 -3.31676559E-01  1.87142621E+01
  37   37   37     Hg   80  --   1.56508245E+02  7.34971612E+01  8.05468352E-01  1.91015327E+01
  38   38   38     Hg   80  --   1.54212996E+02  7.23458043E+01 -3.29790273E-01  1.91252377E+01
  39   39   39     Hg   80  --   1.58822496E+02  7.96977835E+01 -1.59666328E+00  1.91041720E+01
  40   40   40     Hg   80  --   1.58788374E+02  8.24440924E+01  3.29842804E-01  1.91039149E+01
  41   41   41     Hg   80  --   1.55374654E+02  7.42071294E+01 -1.30171883E+00  1.91039406E+01
  42   42   42     Hg   80  --   1.56581044E+02  7.66510253E+01  1.07001336E+00  1.91016844E+01
  43   43   43     Hg   80  --   1.45130244E+02  8.08967850E+01  3.56290459E+00  1.91285118E+01
  44   44   44     Hg   80  --   1.54184570E+02  7.37485336E+01 -2.16743262E-01  1.91252268E+01
  45   45   45     Hg   80  --   1.45164041E+02  7.30455067E+01  1.66092399E+00  1.91284294E+01
------------------------------------------------------------------------------------------------
  Sum                            8.73549799E+03  1.53492189E+03  8.17701462E-12  4.70000006E+02
```

The error bar is the root of the sum of the squares of the two changes in each element's mean. It covers the settings and the choice between these two functionals, and not the choice of how to divide space.

| Element | First run (e) | Lighter settings (e) | HSE06 (e) | ± |
| --- | --- | --- | --- | --- |
| Cs | +0.879 | +0.880 | +0.883 | 0.003 |
| K | +0.873 | +0.874 | +0.875 | 0.001 |
| Hg | +0.860 | +0.861 | +0.886 | 0.025 |
| Au | +0.278 | +0.278 | +0.286 | 0.007 |
| Cl | -0.534 | -0.535 | -0.544 | 0.009 |

Hirshfeld's rule divides space otherwise. It shares the density at each point among the atoms in proportion to their free, neutral densities, and usually gives smaller charges. Here it was applied to the smooth valence density of the first run.

```
* Integrated atomic properties
# Integrable properties 1 to 4
# Id   cp   ncp   Name  Z   mult     Volume            Pop             Lap          electrons
  1    1    1      Cl   17  --   1.55505333E+02  1.68484647E+01 -7.76042252E-01  7.28057583E+00
  2    2    2      Cl   17  --   1.58420954E+02  1.69545012E+01 -7.93997203E-01  7.27490035E+00
  3    3    3      Cl   17  --   1.79817553E+02  1.66488704E+01 -4.83446300E-01  7.19608896E+00
  4    4    4      Cl   17  --   1.67386299E+02  1.69469424E+01 -6.39327249E-01  7.17072320E+00
  5    5    5      Cl   17  --   1.80393847E+02  1.80788445E+01 -6.63283611E-01  7.16698269E+00
  6    6    6      Cl   17  --   1.71940916E+02  1.67362470E+01 -5.05295311E-01  7.19439020E+00
  7    7    7      Cl   17  --   1.69060134E+02  1.66185918E+01 -6.22049899E-01  7.16245024E+00
  8    8    8      Cl   17  --   1.69275852E+02  1.69048662E+01 -5.92764940E-01  7.16447767E+00
  9    9    9      Cl   17  --   1.70317901E+02  1.68508847E+01 -5.54105308E-01  7.15695094E+00
  10   10   10     Cl   17  --   1.70336713E+02  1.70036405E+01 -5.54305073E-01  7.15710169E+00
  11   11   11     Cl   17  --   1.69349944E+02  1.67567121E+01 -5.89837051E-01  7.16433276E+00
  12   12   12     Cl   17  --   1.55587842E+02  1.71967907E+01 -7.78156878E-01  7.28058671E+00
  13   13   13     Cl   17  --   1.69806242E+02  1.68485166E+01 -6.43729441E-01  7.17128749E+00
  14   14   14     Cl   17  --   1.70294037E+02  1.66413458E+01 -5.50163078E-01  7.16050783E+00
  15   15   15     Cl   17  --   1.74533081E+02  1.80725531E+01 -6.57268529E-01  7.15969490E+00
  16   16   16     Cl   17  --   1.70245952E+02  1.82558565E+01 -5.65412739E-01  7.16051129E+00
  17   17   17     Cl   17  --   1.67781370E+02  1.68346721E+01 -6.03228759E-01  7.16504326E+00
  18   18   18     Cl   17  --   1.67403301E+02  1.66824054E+01 -6.34837726E-01  7.17060250E+00
  19   19   19     Cl   17  --   1.67113408E+02  1.73237369E+01 -7.85709815E-01  7.29891997E+00
  20   20   20     Cl   17  --   1.79703923E+02  1.75756494E+01 -4.91222396E-01  7.19609617E+00
  21   21   21     Cl   17  --   1.67066743E+02  1.71201925E+01 -7.84273749E-01  7.29878916E+00
  22   22   22     Cl   17  --   1.67827424E+02  1.67160029E+01 -6.01275123E-01  7.16500802E+00
  23   23   23     Cl   17  --   1.69041142E+02  1.84174490E+01 -6.38357320E-01  7.16239779E+00
  24   24   24     Cl   17  --   1.71810306E+02  1.97602712E+01 -5.27898153E-01  7.19406275E+00
  25   25   25     Cl   17  --   1.80410810E+02  1.68486203E+01 -6.53145908E-01  7.16697760E+00
  26   26   26     Cl   17  --   1.69832605E+02  1.68298455E+01 -6.43905595E-01  7.17133215E+00
  27   27   27     Cl   17  --   1.74485179E+02  1.66431229E+01 -6.43018270E-01  7.15964837E+00
  28   28   28     K    19  --   2.56953038E+02  1.85313801E+01  1.93607636E+00  8.84763485E+00
  29   29   29     K    19  --   2.56881297E+02  1.96034121E+01  1.93705371E+00  8.84768515E+00
  30   30   30     K    19  --   2.48438336E+02  1.91177254E+01  1.97028864E+00  8.85213420E+00
  31   31   31     K    19  --   2.48417662E+02  1.82254528E+01  1.96641995E+00  8.85215951E+00
  32   32   32     Cs   55  --   3.82233883E+02  5.29825290E+01  2.13499766E+00  8.84935283E+00
  33   33   33     Cs   55  --   3.45133644E+02  5.29831293E+01  2.22155769E+00  8.86603199E+00
  34   34   34     Cs   55  --   3.45077481E+02  5.29754813E+01  2.21602693E+00  8.86609618E+00
  35   35   35     Au   79  --   1.91823480E+02  7.60077813E+01 -2.78717126E-01  1.88644800E+01
  36   36   36     Au   79  --   1.91859815E+02  7.41329903E+01 -2.69375361E-01  1.88643920E+01
  37   37   37     Hg   80  --   1.92014215E+02  7.52623603E+01  3.30210714E-01  1.95566007E+01
  38   38   38     Hg   80  --   1.87199992E+02  7.70219864E+01  3.65974643E-01  1.95781158E+01
  39   39   39     Hg   80  --   1.93244879E+02  7.46181684E+01  3.24796266E-01  1.95571118E+01
  40   40   40     Hg   80  --   1.93237938E+02  8.24504054E+01  3.31772072E-01  1.95570078E+01
  41   41   41     Hg   80  --   1.89848760E+02  7.55163966E+01  3.39556875E-01  1.95596380E+01
  42   42   42     Hg   80  --   1.92096192E+02  7.90821556E+01  3.28630295E-01  1.95565540E+01
  43   43   43     Hg   80  --   1.74541582E+02  7.31010573E+01  3.77170891E-01  1.95882948E+01
  44   44   44     Hg   80  --   1.87163113E+02  8.53873334E+01  3.68993423E-01  1.95780829E+01
  45   45   45     Hg   80  --   1.74583869E+02  8.39507761E+01  3.74624038E-01  1.95881898E+01
------------------------------------------------------------------------------------------------
  Sum                            8.73549799E+03  1.55506612E+03  2.09940398E-10  4.70000003E+02
```

critic2 took 26.9 s, reading the grids included, with 16 threads (AMD EPYC).

| Element | Valence | Mean N | Hirshfeld charge (e) | Bader charge (e) |
| --- | --- | --- | --- | --- |
| Cs | 9 | 8.861 | +0.140 | +0.879 |
| K | 9 | 8.850 | +0.150 | +0.873 |
| Hg | 20 | 19.569 | +0.431 | +0.860 |
| Au | 19 | 18.864 | +0.136 | +0.278 |
| Cl | 7 | 7.192 | -0.191 | -0.534 |

The nominal charges are oxidation states that were assumed with the composition, and not calculated, so they need not be this structure's. Against them the mean Bader charges are Cs +0.88 for +1 (88%), K +0.87 for +1 (87%), Hg +0.86 for +2 (43%), Au +0.28 for +1 (28%) and Cl -0.53 for -1 (53%).

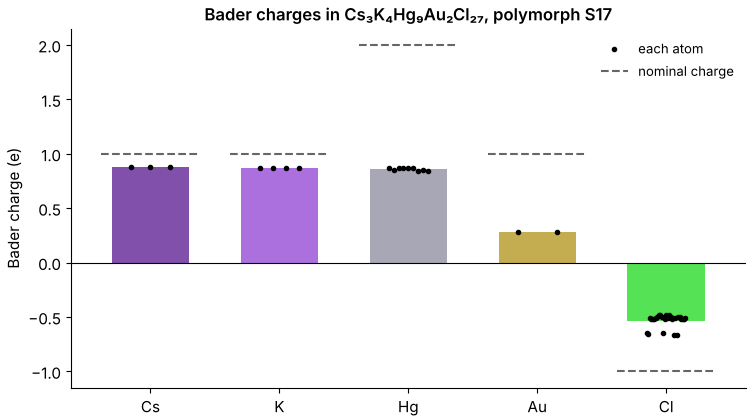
The Bader charge of each atom (dots) and each element's mean (bars), with the assumed nominal charges (dashed).

Neighbours are pairs with no third atom in the sphere that they span, and within 1.2 times either atom's nearest distance, with each distance scaled by the two covalent radii. A contact with under a fifth of the density of the densest one between the same elements is left out, as is one whose line dips twice. Along each pair's straight line the density of all electrons was interpolated, and its least value found. That lies close to the bond critical point of an unbent bond. It is low where closed shells touch, and higher where electrons are shared. Its place divides the distance into two radii.

| Pair | Distance (Å) | In the cell | Least density (e/Å³) | First radius (Å) | Second radius (Å) |
| --- | --- | --- | --- | --- | --- |
| Au1–Cl20 | 2.291 | 1 | 0.714 | 1.15 | 1.15 |
| Au2–Cl3 | 2.291 | 1 | 0.714 | 1.15 | 1.15 |
| Au1–Cl6 | 2.293 | 1 | 0.709 | 1.15 | 1.15 |
| Au2–Cl24 | 2.293 | 1 | 0.709 | 1.15 | 1.15 |
| Hg1–Cl10 | 2.306 | 1 | 0.704 | 1.15 | 1.15 |
| Hg6–Cl9 | 2.306 | 1 | 0.704 | 1.15 | 1.15 |
| Hg5–Cl16 | 2.310 | 1 | 0.699 | 1.16 | 1.16 |
| Hg5–Cl14 | 2.310 | 1 | 0.699 | 1.16 | 1.16 |
| Hg1–Cl8 | 2.313 | 1 | 0.693 | 1.16 | 1.16 |
| Hg6–Cl11 | 2.313 | 1 | 0.694 | 1.16 | 1.16 |
| Hg3–Cl22 | 2.330 | 1 | 0.671 | 1.17 | 1.17 |
| Hg4–Cl17 | 2.330 | 1 | 0.671 | 1.17 | 1.17 |
| Hg3–Cl27 | 2.334 | 1 | 0.663 | 1.17 | 1.17 |
| Hg4–Cl15 | 2.334 | 1 | 0.663 | 1.17 | 1.17 |
| Hg2–Cl7 | 2.350 | 1 | 0.643 | 1.18 | 1.18 |
| Hg8–Cl23 | 2.350 | 1 | 0.643 | 1.18 | 1.18 |
| Hg2–Cl5 | 2.360 | 1 | 0.629 | 1.18 | 1.18 |
| Hg8–Cl25 | 2.360 | 1 | 0.630 | 1.18 | 1.18 |
| Hg7–Cl4 | 2.365 | 1 | 0.624 | 1.18 | 1.18 |
| Hg9–Cl18 | 2.365 | 1 | 0.624 | 1.18 | 1.18 |
| Hg7–Cl26 | 2.366 | 1 | 0.622 | 1.18 | 1.18 |
| Hg9–Cl13 | 2.366 | 1 | 0.623 | 1.18 | 1.18 |
| Hg7–Cl12 | 2.836 | 1 | 0.233 | 1.42 | 1.42 |
| Hg9–Cl1 | 2.839 | 1 | 0.232 | 1.42 | 1.42 |
| Hg9–Cl12 | 2.857 | 1 | 0.223 | 1.43 | 1.43 |
| Hg7–Cl1 | 2.858 | 1 | 0.223 | 1.43 | 1.43 |
| Hg2–Cl19 | 2.867 | 1 | 0.221 | 1.43 | 1.43 |
| Hg8–Cl21 | 2.867 | 1 | 0.221 | 1.43 | 1.43 |
| Hg3–Cl2 | 2.897 | 1 | 0.204 | 1.45 | 1.45 |
| Hg4–Cl2 | 2.897 | 1 | 0.204 | 1.45 | 1.45 |
| Hg2–Cl2 | 2.963 | 1 | 0.179 | 1.48 | 1.48 |
| Hg8–Cl2 | 2.966 | 1 | 0.178 | 1.48 | 1.48 |
| Hg3–Cl19 | 2.969 | 1 | 0.180 | 1.48 | 1.48 |
| Hg4–Cl21 | 2.969 | 1 | 0.179 | 1.48 | 1.48 |
| Hg8–Au1 | 3.050 | 1 | 0.190 | 1.49 | 1.56 |
| Hg2–Au2 | 3.052 | 1 | 0.189 | 1.50 | 1.56 |
| Hg7–Au2 | 3.074 | 1 | 0.182 | 1.51 | 1.57 |
| Hg9–Au1 | 3.077 | 1 | 0.181 | 1.51 | 1.57 |
| K1–Cl27 | 3.096 | 1 | 0.086 | 1.46 | 1.64 |
| K2–Cl15 | 3.097 | 1 | 0.085 | 1.46 | 1.64 |
| K1–Cl17 | 3.119 | 1 | 0.082 | 1.47 | 1.65 |
| K2–Cl22 | 3.120 | 1 | 0.082 | 1.47 | 1.65 |
| K3–Cl18 | 3.139 | 1 | 0.078 | 1.48 | 1.66 |
| K4–Cl4 | 3.139 | 1 | 0.078 | 1.48 | 1.66 |
| K3–Cl16 | 3.164 | 1 | 0.074 | 1.49 | 1.68 |
| K3–Cl9 | 3.164 | 1 | 0.075 | 1.49 | 1.68 |
| K4–Cl14 | 3.164 | 1 | 0.074 | 1.49 | 1.68 |
| K4–Cl10 | 3.164 | 1 | 0.075 | 1.49 | 1.68 |
| K1–Cl7 | 3.189 | 1 | 0.070 | 1.50 | 1.69 |
| K2–Cl23 | 3.189 | 1 | 0.070 | 1.50 | 1.69 |
| K4–Cl13 | 3.198 | 1 | 0.069 | 1.50 | 1.69 |
| K3–Cl26 | 3.199 | 1 | 0.069 | 1.50 | 1.70 |
| K1–Cl4 | 3.218 | 1 | 0.066 | 1.51 | 1.71 |
| K2–Cl18 | 3.220 | 1 | 0.066 | 1.51 | 1.71 |
| K1–Cl25 | 3.241 | 1 | 0.063 | 1.52 | 1.72 |
| K2–Cl5 | 3.243 | 1 | 0.063 | 1.52 | 1.72 |
| K3–Cl13 | 3.256 | 1 | 0.060 | 1.53 | 1.73 |
| K4–Cl26 | 3.258 | 1 | 0.060 | 1.53 | 1.73 |
| K3–Cl20 | 3.278 | 1 | 0.061 | 1.54 | 1.74 |
| K4–Cl3 | 3.279 | 1 | 0.060 | 1.54 | 1.74 |
| K4–Cl7 | 3.308 | 1 | 0.054 | 1.55 | 1.75 |
| K3–Cl23 | 3.310 | 1 | 0.054 | 1.56 | 1.75 |
| K2–Cl25 | 3.324 | 1 | 0.052 | 1.56 | 1.76 |
| K1–Cl5 | 3.325 | 1 | 0.052 | 1.56 | 1.76 |
| K1–Cl24 | 3.330 | 1 | 0.054 | 1.53 | 1.80 |
| K2–Cl6 | 3.330 | 1 | 0.054 | 1.53 | 1.80 |
| K2–Cl2 | 3.542 | 1 | 0.034 | 1.63 | 1.91 |
| K1–Cl2 | 3.546 | 1 | 0.034 | 1.63 | 1.91 |
| K4–Cl12 | 3.659 | 1 | 0.027 | 1.68 | 1.98 |
| K3–Cl1 | 3.662 | 1 | 0.027 | 1.68 | 1.98 |
| Cs1–Cl11 | 3.302 | 1 | 0.104 | 1.68 | 1.62 |
| Cs1–Cl8 | 3.303 | 1 | 0.104 | 1.68 | 1.62 |
| Cs1–Cl15 | 3.340 | 1 | 0.096 | 1.70 | 1.64 |
| Cs1–Cl27 | 3.341 | 1 | 0.096 | 1.70 | 1.64 |
| Cs2–Cl22 | 3.392 | 1 | 0.086 | 1.73 | 1.66 |
| Cs3–Cl17 | 3.392 | 1 | 0.085 | 1.73 | 1.66 |
| Cs3–Cl9 | 3.450 | 1 | 0.078 | 1.76 | 1.69 |
| Cs2–Cl10 | 3.452 | 1 | 0.078 | 1.76 | 1.69 |
| Cs2–Cl16 | 3.489 | 1 | 0.072 | 1.78 | 1.71 |
| Cs3–Cl14 | 3.491 | 1 | 0.072 | 1.78 | 1.71 |
| Cs2–Cl12 | 3.543 | 1 | 0.066 | 1.81 | 1.74 |
| Cs3–Cl1 | 3.543 | 1 | 0.066 | 1.81 | 1.74 |
| Cs3–Cl11 | 3.561 | 1 | 0.062 | 1.82 | 1.74 |
| Cs2–Cl8 | 3.562 | 1 | 0.062 | 1.82 | 1.75 |
| Cs2–Cl23 | 3.619 | 1 | 0.055 | 1.85 | 1.77 |
| Cs3–Cl7 | 3.620 | 1 | 0.055 | 1.85 | 1.77 |
| Cs2–Cl26 | 3.704 | 1 | 0.047 | 1.89 | 1.81 |
| Cs3–Cl13 | 3.706 | 1 | 0.047 | 1.89 | 1.82 |
| Cs2–Cl15 | 3.708 | 1 | 0.046 | 1.89 | 1.82 |
| Cs3–Cl27 | 3.709 | 1 | 0.046 | 1.89 | 1.82 |
| Cs1–Cl21 | 3.719 | 1 | 0.047 | 1.90 | 1.82 |
| Cs1–Cl19 | 3.720 | 1 | 0.047 | 1.90 | 1.82 |
| Cs2–Cl21 | 3.725 | 1 | 0.047 | 1.90 | 1.83 |
| Cs3–Cl19 | 3.725 | 1 | 0.047 | 1.90 | 1.83 |
| Cs3–Cl4 | 3.755 | 1 | 0.043 | 1.92 | 1.84 |
| Cs2–Cl18 | 3.761 | 1 | 0.042 | 1.92 | 1.84 |
| Cs1–Cl5 | 3.806 | 1 | 0.038 | 1.94 | 1.86 |
| Cs1–Cl25 | 3.810 | 1 | 0.038 | 1.94 | 1.87 |
| Cs1–Cl17 | 3.873 | 1 | 0.034 | 1.98 | 1.90 |
| Cs1–Cl22 | 3.877 | 1 | 0.033 | 1.98 | 1.90 |
| Cs2–Cl6 | 4.041 | 1 | 0.021 | 2.10 | 1.94 |
| Cs3–Cl24 | 4.045 | 1 | 0.021 | 2.10 | 1.94 |
| K2–Au1 | 3.770 | 1 | 0.030 | 1.70 | 2.07 |
| K4–Au2 | 3.770 | 1 | 0.031 | 1.70 | 2.07 |
| K3–Au1 | 3.771 | 1 | 0.031 | 1.70 | 2.07 |
| K1–Au2 | 3.772 | 1 | 0.030 | 1.70 | 2.07 |

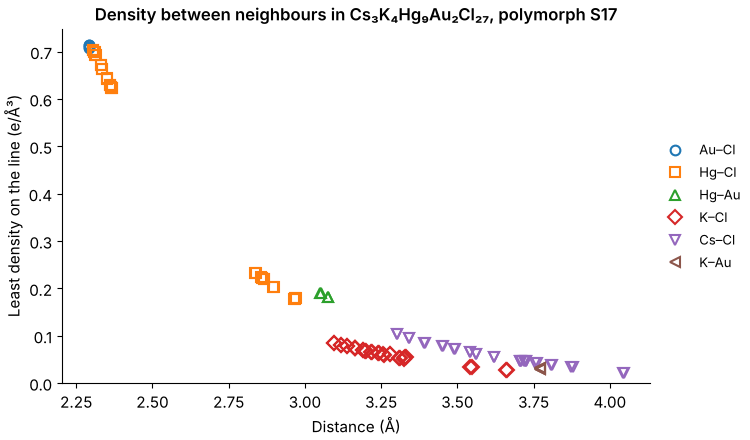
The least electron density on the straight line between each pair of neighbours, against their distance.

This is the density in e/Å³ along the densest contact of each pair of elements, against the share of the way from the first atom to the second.

| Share | Au–Cl, 2.29 Å | Hg–Cl, 2.31 Å | Hg–Au, 3.05 Å | K–Cl, 3.10 Å | Cs–Cl, 3.30 Å | K–Au, 3.77 Å |
| --- | --- | --- | --- | --- | --- | --- |
| 0.15 | 44.6 | 42.5 | 16.7 | 4.15 | 11.5 | 3.18 |
| 0.20 | 16.1 | 16.6 | 6.89 | 2.64 | 3.02 | 1.48 |
| 0.25 | 7.93 | 8.29 | 2.78 | 1.34 | 1.45 | 0.575 |
| 0.30 | 3.87 | 4 | 1.2 | 0.616 | 0.837 | 0.212 |
| 0.35 | 1.95 | 1.99 | 0.574 | 0.277 | 0.464 | 0.0819 |
| 0.40 | 1.12 | 1.14 | 0.315 | 0.136 | 0.251 | 0.0396 |
| 0.45 | 0.793 | 0.797 | 0.213 | 0.0887 | 0.144 | 0.0311 |
| 0.50 | 0.714 | 0.704 | 0.191 | 0.0932 | 0.105 | 0.0387 |
| 0.55 | 0.778 | 0.758 | 0.23 | 0.138 | 0.117 | 0.0609 |
| 0.60 | 0.949 | 0.919 | 0.346 | 0.235 | 0.18 | 0.108 |
| 0.65 | 1.21 | 1.17 | 0.615 | 0.416 | 0.319 | 0.208 |
| 0.70 | 1.55 | 1.51 | 1.24 | 0.731 | 0.586 | 0.441 |
| 0.75 | 1.9 | 1.85 | 2.76 | 1.22 | 1.04 | 1.07 |
| 0.80 | 2.6 | 2.53 | 6.58 | 1.83 | 1.67 | 2.96 |
| 0.85 | 7.98 | 7.71 | 16 | 2.62 | 2.35 | 8.74 |

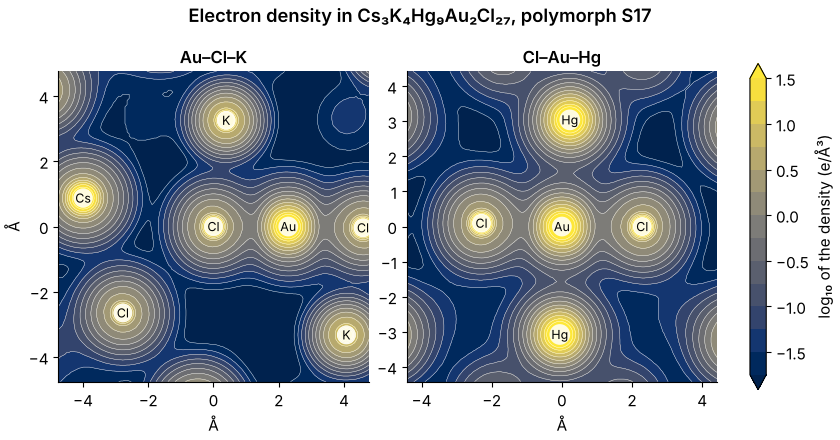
The density of all electrons in planes through Au–Cl–K and Cl–Au–Hg, with contours a quarter of a decade apart. Atoms within 0.35 Å of a plane are labelled.

The electron localisation function, ELF, is near 1 where electrons pair, 0.5 in a uniform gas, and near 0 between closed shells. It was found from the smooth valence orbitals on a grid of 56×56×96 points, so it is only qualitative near a nucleus, and means nothing inside the cores. These are its values along the same lines.

| Share | Au–Cl | Hg–Cl | Hg–Au | K–Cl | Cs–Cl | K–Au |
| --- | --- | --- | --- | --- | --- | --- |
| 0.25 | 0.56 | 0.55 | 0.51 | 0.86 | 0.90 | 0.80 |
| 0.30 | 0.46 | 0.46 | 0.42 | 0.78 | 0.89 | 0.55 |
| 0.35 | 0.33 | 0.35 | 0.33 | 0.47 | 0.82 | 0.14 |
| 0.40 | 0.23 | 0.26 | 0.23 | 0.12 | 0.58 | 0.02 |
| 0.45 | 0.21 | 0.24 | 0.15 | 0.03 | 0.19 | 0.01 |
| 0.50 | 0.34 | 0.34 | 0.14 | 0.06 | 0.05 | 0.04 |
| 0.55 | 0.58 | 0.56 | 0.21 | 0.36 | 0.12 | 0.12 |
| 0.60 | 0.75 | 0.73 | 0.30 | 0.72 | 0.42 | 0.21 |
| 0.65 | 0.82 | 0.80 | 0.37 | 0.85 | 0.77 | 0.28 |
| 0.70 | 0.82 | 0.80 | 0.43 | 0.90 | 0.87 | 0.34 |
| 0.75 | 0.76 | 0.74 | 0.51 | 0.91 | 0.90 | 0.44 |

| Pair | Mean ELF where the density is least |
| --- | --- |
| Au–Cl | 0.34 |
| Hg–Cl | 0.25 |
| Hg–Au | 0.13 |
| K–Cl | 0.02 |
| Cs–Cl | 0.03 |
| K–Au | 0.01 |

Its maxima above 0.6 that lie over 0.45 Å from every nucleus mark bonding pairs, lone pairs, or the closed outer shell of an anion or a cation. One this close to a heavy atom can lie inside its core. In a void with almost no density the function is unreliable. Those over 0.5 Å beyond the nearest atom's covalent radius aren't listed. This is the highest beside each site.

| Nearest site | ELF | Fractional position | Distance (Å) | Next nearest | Its distance (Å) |
| --- | --- | --- | --- | --- | --- |
| Cl3 | 0.91 | 0.250 0.375 0.281 | 0.80 | Au2 | 2.63 |
| Cl14 | 0.91 | 0.589 0.946 0.490 | 0.78 | Hg5 | 2.67 |
| Cl16 | 0.91 | 0.125 0.196 0.635 | 0.82 | Hg5 | 2.65 |
| Cs3 | 0.91 | 0.500 0.714 0.312 | 0.88 | Cl19 | 2.85 |
| Cl23 | 0.91 | 0.286 0.018 0.781 | 0.78 | K3 | 2.54 |
| Cs2 | 0.91 | 0.214 0.429 0.823 | 0.88 | Cl21 | 2.86 |
| Cs1 | 0.91 | 0.857 0.625 0.115 | 0.87 | Cl11 | 2.71 |
| Cl9 | 0.91 | 0.357 0.821 0.427 | 0.82 | Cs3 | 2.64 |
| Cl11 | 0.91 | 0.821 0.589 0.292 | 0.78 | Hg6 | 2.59 |
| Cl10 | 0.91 | 0.375 0.304 0.708 | 0.74 | Hg1 | 2.55 |
| Cl13 | 0.91 | 0.482 0.696 0.594 | 0.80 | K3 | 2.47 |
| Cl17 | 0.91 | 0.536 0.482 0.219 | 0.78 | Cs3 | 2.65 |
| Cl18 | 0.91 | 0.000 0.821 0.781 | 0.76 | K2 | 2.47 |
| Cl26 | 0.91 | 0.232 0.429 0.542 | 0.76 | K4 | 2.52 |
| Cl20 | 0.91 | 0.464 0.750 0.844 | 0.74 | Au1 | 2.64 |
| Cl7 | 0.91 | 0.429 0.125 0.344 | 0.81 | K4 | 2.54 |
| Cl4 | 0.91 | 0.714 0.321 0.344 | 0.80 | K1 | 2.47 |
| Cl8 | 0.91 | 0.893 0.554 0.833 | 0.73 | Hg1 | 2.57 |
| Cl6 | 0.91 | 0.875 0.107 0.802 | 0.78 | Au1 | 2.60 |
| Cl5 | 0.91 | 0.929 0.018 0.156 | 0.81 | K1 | 2.54 |
| Cl22 | 0.91 | 0.179 0.661 0.906 | 0.77 | Cs2 | 2.69 |
| Cl15 | 0.91 | 0.054 0.393 0.010 | 0.78 | Cs1 | 2.57 |
| Cl25 | 0.91 | 0.786 0.089 0.979 | 0.83 | K2 | 2.54 |
| Cl27 | 0.91 | 0.643 0.893 0.146 | 0.83 | K1 | 2.29 |
| Cl24 | 0.91 | 0.839 0.018 0.333 | 0.78 | Au2 | 2.68 |
| Cl12 | 0.90 | 0.875 0.393 0.667 | 0.78 | Cs2 | 2.78 |
| Cl21 | 0.90 | 0.411 0.446 0.906 | 0.81 | Cs2 | 2.92 |
| Cl1 | 0.90 | 0.839 0.750 0.469 | 0.79 | Cs3 | 2.77 |
| Cl19 | 0.90 | 0.161 0.661 0.156 | 0.80 | Cs1 | 2.93 |
| Cl2 | 0.89 | 0.286 0.036 0.031 | 0.80 | K2 | 2.76 |
| K3 | 0.88 | 0.214 0.821 0.604 | 0.67 | Cl9 | 2.82 |
| K4 | 0.88 | 0.518 0.286 0.510 | 0.68 | Cl14 | 2.75 |
| K2 | 0.88 | 0.071 0.000 0.958 | 0.67 | Cl2 | 2.89 |
| K1 | 0.88 | 0.661 0.107 0.167 | 0.68 | Cl27 | 2.75 |
| Au1 | 0.64 | 0.696 0.929 0.781 | 0.50 | Cl6 | 1.97 |
| Au2 | 0.64 | 0.054 0.161 0.323 | 0.53 | Cl24 | 2.01 |
| Hg9 | 0.60 | 0.821 0.714 0.635 | 0.50 | Cl18 | 2.15 |
| Hg4 | 0.60 | 0.375 0.393 0.073 | 0.51 | Cl17 | 2.09 |
| Hg7 | 0.60 | 0.964 0.482 0.490 | 0.53 | Cl26 | 2.15 |
| Hg8 | 0.60 | 0.482 0.179 0.917 | 0.52 | Cl23 | 2.30 |
| Hg3 | 0.60 | 0.375 0.714 0.021 | 0.48 | Cl22 | 2.02 |
| Hg2 | 0.60 | 0.214 0.946 0.208 | 0.51 | Cl19 | 2.37 |
| Hg1 | 0.60 | 0.643 0.482 0.781 | 0.50 | Cl8 | 2.03 |

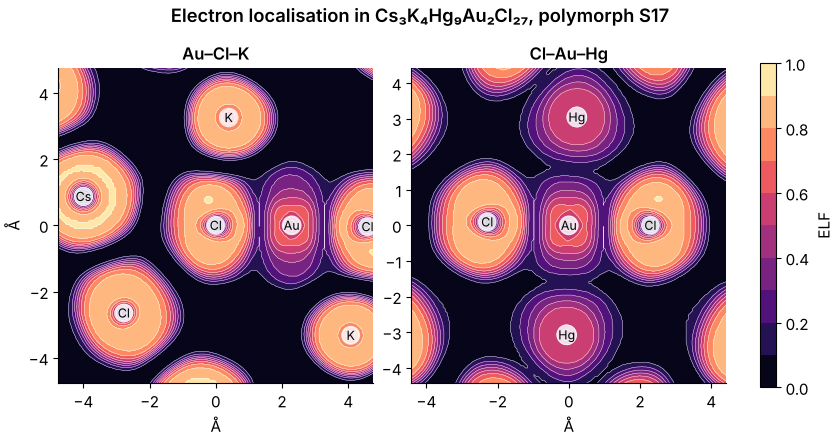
The electron localisation function of the valence electrons in planes through Au–Cl–K and Cl–Au–Hg. Atoms within 0.35 Å of a plane are labelled, and values inside their cores mean nothing. Any specks or ragged edges where the density is low are numerical noise.

VASP averages an electron's electrostatic energy in the smooth density over a small sphere round each nucleus. Between atoms of one element, a lower energy tends to bind the core electrons more tightly. It isn't a core level, which also feels exchange and correlation, and the true shape of the atom's own shells inside its sphere. So calculated core levels can split by more or less. These are VASP's values in eV, with the atoms in order of atomic number.

```
 average (electrostatic) potential at core
       1-150.7799       2-150.9074       3-151.3596       4-151.3960       5-151.5447
       6-151.4348       7-151.4458       8-151.5628       9-151.5374      10-151.5342
      11-151.5640      12-150.7782      13-151.4093      14-151.4988      15-151.6055
      16-151.4990      17-151.5053      18-151.3956      19-150.7259      20-151.3596
      21-150.7272      22-151.5051      23-151.4446      24-151.4419      25-151.5443
      26-151.4090      27-151.6066      28 -83.5094      29 -83.5086      30 -83.4579
      31 -83.4576      32 -75.1244      33 -75.1088      34 -75.1092      35 -97.0058
      36 -97.0083      37 -98.7664      38 -98.7903      39 -98.8039      40 -98.8033
      41 -98.7548      42 -98.7695      43 -98.7220      44 -98.7901      45 -98.7214
```

| Site | Energy at the core (eV) | Below the element's mean (eV) | Madelung potential of the Bader charges (V) | Of the nominal charges (V) |
| --- | --- | --- | --- | --- |
| Cs1 | -75.124 | +0.01 | -5.98 | -8.40 |
| Cs2 | -75.109 | -0.01 | -6.28 | -9.02 |
| Cs3 | -75.109 | 0.00 | -6.28 | -9.01 |
| K1 | -83.509 | +0.03 | -6.52 | -9.24 |
| K2 | -83.509 | +0.03 | -6.52 | -9.25 |
| K3 | -83.458 | -0.03 | -6.73 | -9.95 |
| K4 | -83.458 | -0.03 | -6.73 | -9.95 |
| Hg1 | -98.766 | 0.00 | -7.31 | -15.12 |
| Hg2 | -98.790 | +0.02 | -6.73 | -13.42 |
| Hg3 | -98.804 | +0.03 | -7.09 | -14.06 |
| Hg4 | -98.803 | +0.03 | -7.10 | -14.06 |
| Hg5 | -98.755 | -0.01 | -7.34 | -15.22 |
| Hg6 | -98.769 | 0.00 | -7.30 | -15.11 |
| Hg7 | -98.722 | -0.05 | -6.80 | -13.54 |
| Hg8 | -98.790 | +0.02 | -6.73 | -13.42 |
| Hg9 | -98.721 | -0.05 | -6.81 | -13.55 |
| Au1 | -97.006 | 0.00 | -2.24 | -5.92 |
| Au2 | -97.008 | 0.00 | -2.23 | -5.91 |
| Cl1 | -150.780 | -0.57 | +5.47 | +10.44 |
| Cl2 | -150.907 | -0.45 | +5.82 | +11.30 |
| Cl3 | -151.360 | +0.01 | +3.91 | +8.75 |
| Cl4 | -151.396 | +0.04 | +4.30 | +7.96 |
| Cl5 | -151.545 | +0.19 | +4.56 | +8.76 |
| Cl6 | -151.435 | +0.08 | +3.98 | +8.90 |
| Cl7 | -151.446 | +0.09 | +4.21 | +7.89 |
| Cl8 | -151.563 | +0.21 | +4.24 | +8.40 |
| Cl9 | -151.537 | +0.18 | +3.86 | +7.38 |
| Cl10 | -151.534 | +0.18 | +3.86 | +7.38 |
| Cl11 | -151.564 | +0.21 | +4.24 | +8.40 |
| Cl12 | -150.778 | -0.57 | +5.47 | +10.43 |
| Cl13 | -151.409 | +0.06 | +4.38 | +8.13 |
| Cl14 | -151.499 | +0.15 | +3.82 | +7.38 |
| Cl15 | -151.606 | +0.25 | +4.60 | +8.50 |
| Cl16 | -151.499 | +0.15 | +3.83 | +7.38 |
| Cl17 | -151.505 | +0.15 | +4.19 | +8.05 |
| Cl18 | -151.396 | +0.04 | +4.29 | +7.96 |
| Cl19 | -150.726 | -0.63 | +5.52 | +10.41 |
| Cl20 | -151.360 | +0.01 | +3.91 | +8.75 |
| Cl21 | -150.727 | -0.63 | +5.52 | +10.41 |
| Cl22 | -151.505 | +0.15 | +4.19 | +8.05 |
| Cl23 | -151.445 | +0.09 | +4.20 | +7.88 |
| Cl24 | -151.442 | +0.09 | +3.99 | +8.92 |
| Cl25 | -151.544 | +0.19 | +4.56 | +8.76 |
| Cl26 | -151.409 | +0.06 | +4.38 | +8.14 |
| Cl27 | -151.607 | +0.25 | +4.60 | +8.50 |

The Madelung potentials are Ewald sums over point charges at the other nuclei. A higher one binds electrons more tightly, but it leaves out the atom's own charge and the shapes of its neighbours, so it need not follow small shifts. Their energy, E = ½ Σ qV, is -1.78 eV per atom with the Bader charges and -6.28 with the nominal ones.

## Inelastic neutron scattering of polymorph S17

The phonons here are calculated in the learned interatomic potential that was used for the structure search.

A neutron that creates a phonon loses that phonon's energy, so the scattering at each momentum transfer Q maps the spectrum. For one mode of angular frequency ω and eigenvector e, the strength is |Σ b·exp(−Q·U·Q/2)·(Q·e)/√m|²·(n + 1)·ħ/(2ω). Σ runs over the primitive cell's N atoms, b is the natural element's coherent scattering length in pymatgen's table, U the atom's mean square displacement, m its mass and n the mode's occupation. The dynamical matrix is taken at Q with the atoms' positions in its phases, so e already holds the phase factor through which the atoms interfere. S(Q, E) is the sum of the strengths in an energy bin, averaged over the directions of Q, and divided by N and by the bin's width. Modes under 0.1 THz are left out.

### Polymorph S17

The phonons are the learned potential's, from a supercell of 1485 atoms. In each of 40 shells of Q, 0.25 1/Å thick, 100 vectors were drawn at random. The table gives S(Q, E) in thousandths of fm² per meV and atom, averaged over ranges of Q in 1/Å. Empty rows are skipped. Below the optical modes the scattering comes from few of the vectors, and is the least sure. Warming fills the low modes, but its thermal factor also weakens every one-phonon line, so the warm spectrum can lie under the cold one at high energies.

| Energy (meV) | 20 K, Q 0 to 2 | 20 K, Q 2 to 4 | 20 K, Q 4 to 6 | 20 K, Q 6 to 8 | 20 K, Q 8 to 10 | 300 K, Q 2 to 10 |
| --- | --- | --- | --- | --- | --- | --- |
| 0.0 to 1.3 | 36.5 | 413.7 | 765.0 | 1320.7 | 1804.5 | 1691.0 |
| 1.3 to 2.5 | 57.0 | 509.9 | 1196.4 | 1987.4 | 2767.0 | 2149.7 |
| 2.5 to 3.8 | 41.3 | 374.0 | 866.9 | 1420.0 | 2051.3 | 1451.7 |
| 3.8 to 5.1 | 34.4 | 315.4 | 706.3 | 1210.3 | 1773.4 | 1055.5 |
| 5.1 to 6.4 | 26.4 | 249.3 | 557.3 | 1010.7 | 1353.0 | 704.7 |
| 6.4 to 7.6 | 22.1 | 181.7 | 414.4 | 732.6 | 950.6 | 408.1 |
| 7.6 to 8.9 | 18.3 | 136.2 | 327.3 | 522.2 | 754.4 | 262.0 |
| 8.9 to 10.2 | 16.8 | 120.9 | 296.6 | 500.0 | 643.9 | 224.3 |
| 10.2 to 11.4 | 17.4 | 126.5 | 301.2 | 491.1 | 655.4 | 209.4 |
| 11.4 to 12.7 | 15.9 | 113.6 | 274.7 | 433.8 | 573.9 | 181.7 |
| 12.7 to 14.0 | 16.2 | 115.7 | 273.8 | 469.2 | 616.0 | 165.4 |
| 14.0 to 15.3 | 18.4 | 127.8 | 316.3 | 509.9 | 702.1 | 182.2 |
| 15.3 to 16.5 | 11.9 | 74.6 | 190.6 | 324.4 | 433.1 | 101.8 |
| 16.5 to 17.8 | 14.3 | 88.3 | 213.4 | 347.2 | 477.5 | 112.7 |
| 17.8 to 19.1 | 12.5 | 74.1 | 188.3 | 314.5 | 423.9 | 102.9 |
| 19.1 to 20.3 | 9.3 | 55.8 | 133.4 | 235.6 | 326.8 | 80.2 |
| 20.3 to 21.6 | 5.0 | 30.5 | 72.1 | 134.2 | 181.2 | 45.9 |
| 21.6 to 22.9 | 3.9 | 20.2 | 53.1 | 86.9 | 138.5 | 30.3 |
| 34.3 to 35.6 | 0.0 | 0.0 | 0.0 | 0.0 | 0.0 | 0.0 |
| 35.6 to 36.9 | 3.3 | 23.3 | 55.2 | 94.9 | 147.5 | 24.0 |
| 36.9 to 38.1 | 1.2 | 7.6 | 18.8 | 35.7 | 44.3 | 8.2 |
| 38.1 to 39.4 | 2.0 | 14.6 | 34.0 | 57.8 | 89.7 | 13.9 |
| 39.4 to 40.7 | 2.4 | 18.2 | 45.6 | 74.8 | 98.9 | 8.7 |
| 40.7 to 42.0 | 2.4 | 14.4 | 36.7 | 61.5 | 78.1 | 10.6 |
| 42.0 to 43.2 | 4.7 | 18.4 | 58.2 | 98.7 | 130.0 | 17.2 |
| 43.2 to 44.5 | 2.0 | 7.5 | 23.1 | 42.9 | 55.2 | 8.5 |
| 44.5 to 45.8 | 1.8 | 7.1 | 22.2 | 39.1 | 53.7 | 8.0 |
| 45.8 to 47.0 | 0.5 | 2.0 | 6.2 | 10.3 | 13.1 | 2.0 |
| 47.0 to 48.3 | 2.2 | 8.5 | 28.2 | 43.6 | 58.5 | 7.3 |
| 48.3 to 49.6 | 0.9 | 3.2 | 10.7 | 17.2 | 18.7 | 2.7 |

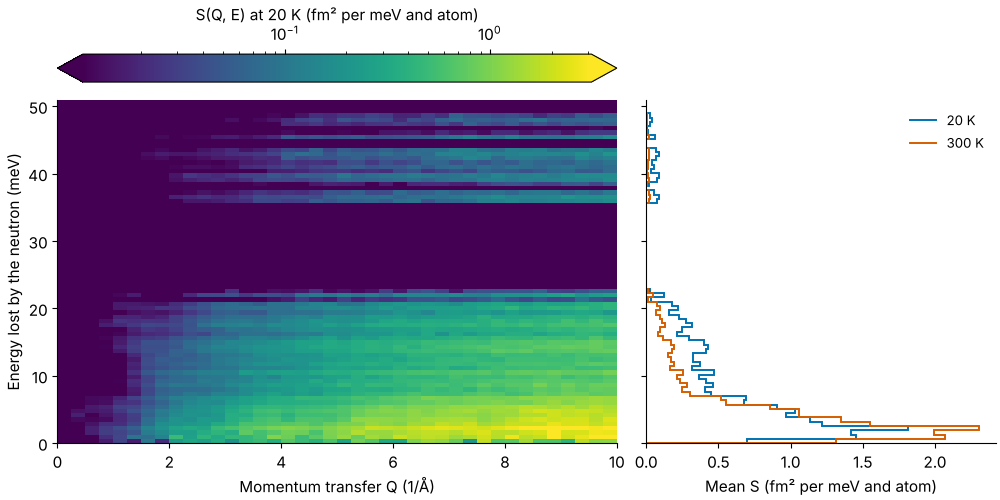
The coherent one-phonon scattering by a powder of S17 at 20 K (left, on a logarithmic scale), and its mean over Q from 2 to 10 1/Å at two temperatures (right). The speckle comes from sampling 100 vectors in each shell of Q.

These are the peaks of the mean spectrum at 20 K. A peak is a bin, 0.64 meV wide, that stands over three combined standard errors above the dip between it and any higher one. The search starts after the first bin that lies wholly above 0.1 THz, and at most the ten highest are listed.

| Energy (meV) | THz | S (fm² per meV and atom) | Standard error of S over ten batches of directions |
| --- | --- | --- | --- |
| 2.2 | 0.54 | 1.8103 | ±0.0299 |
| 8.6 | 2.08 | 0.4658 | ±0.0095 |
| 10.5 | 2.54 | 0.4710 | ±0.0077 |
| 11.8 | 2.84 | 0.3717 | ±0.0051 |
| 14.3 | 3.46 | 0.4276 | ±0.0031 |
| 17.5 | 4.23 | 0.3177 | ±0.0053 |
| 20.0 | 4.84 | 0.2193 | ±0.0033 |
| 21.9 | 5.30 | 0.1226 | ±0.0040 |
| 36.6 | 8.84 | 0.0887 | ±0.0033 |
| 42.9 | 10.38 | 0.0867 | ±0.0022 |

### Limits

As a test, six supercells were drawn from the harmonic phonons' own distribution of displacements, with zero-point motion. This is the rms force that the harmonic constants miss in them, as a share of the whole, at the first of 100, 300 and 600 K where it passes 40%. The test's supercell is smaller than the phonons', and has harmonic constants of its own. A large share need not shift an element's mean frequency much.

| T (K) | All atoms of S17 | Cl | K | Cs | Au | Hg |
| --- | --- | --- | --- | --- | --- | --- |
| 300 | 53% | 54% | 58% | 69% | 36% | 53% |

The bars cover the sampling alone. Incoherent scattering, absorption, scattering by several phonons and the modes' widths are left out, as is which Q and E an instrument can reach. With the force constants interpolated between the supercell's own wave vectors, S17 has imaginary modes down to 0.28i THz, which are left out of any sum that meets them. At q = (−1/2, −1/2, −1/2) in the conventional cell's reciprocal axes, interpolation gives 0.28i THz, and a supercell that holds that wave vector gives 0.27i THz. So the potential has a weak instability there, and values that hang on the lowest modes are unsure. In S17 53% of the rms force at 300 K isn't harmonic, so its values at that temperature and above are rough. No separate long-range electric term is added to the phonons, so the splitting of longitudinal from transverse optical modes is missing at Γ and rough near it. Neutrons are strongly absorbed by natural Hg, and that absorption is left out.

## Powder patterns and thermal motion of polymorph S17

DFT here is VASP in r²SCAN+rVV10.

The phonons here are calculated in the learned interatomic potential that was used for the structure search.

A powder pattern is how a laboratory would recognise the phase. The lines' places follow from the cell by Bragg's law, λ = 2d sin θ, and their strengths from the structure factor F = Σ f·exp(−2π² g·U·g)·exp(2πi g·r), summed over the atoms. Here g is the reciprocal vector of length 1/d, r an atom's place, U its tensor of mean square displacements, and f its scattering strength. For X-rays f starts at the atomic number and falls with sin θ/λ, and for neutrons it's a fixed length, which doesn't grow with the atomic number. Both come from standard tables for neutral, natural atoms. The wavelength is set to λ = 1.5406 Å (copper Kα₁) throughout.

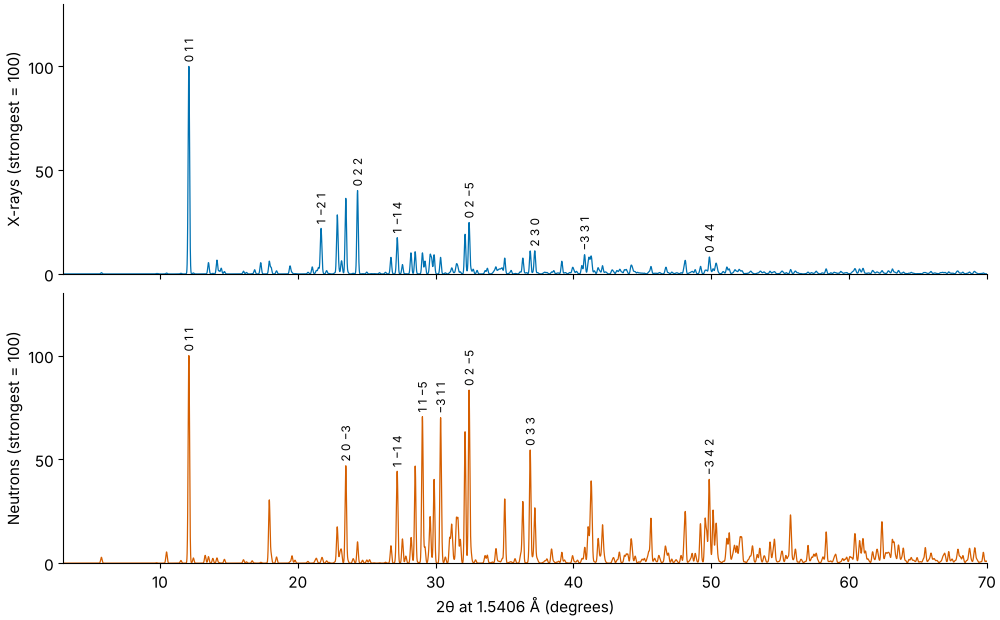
The calculated powder pattern of S17, for X-rays (top) and neutrons (bottom). Lines are given a full width of 0.12°, and some strong peaks are labelled, in the conventional cell of S17, by the reflection that adds the most at their top.

### Polymorph S17

DFT's static cell, in P-1, has a = 9.174, b = 9.207 and c = 15.868 Å, with α = 98.5°, β = 101.5° and γ = 92.9°. No thermal expansion could be calculated for it, so that cell is used, and a warm sample's lines would shift.

#### Thermal motion

An atom of mass m has U = Σ E·e·e*/(m·ω²), averaged over the mesh's wave vectors and summed over the branches, where E is a mode's energy with its zero-point part and e the atom's part of its eigenvector. These come from the learned potential's harmonic phonons, on a mesh of 8×8×6. A finite mesh misses a little of the longest waves' motion. At 300 K the distinct sites have the following, in Å², with B = 8π²U for the mean.

| Element and Wyckoff letter | x | y | z | Least U | Middle | Greatest | Mean U | B |
| --- | --- | --- | --- | --- | --- | --- | --- | --- |
| Cl i | 0.8259 | 0.9520 | 0.0627 | 0.0255 | 0.0315 | 0.0381 | 0.0317 | 2.50 |
| Cl h | 0.5001 | 0.5004 | 0.5000 | 0.0226 | 0.0397 | 0.0440 | 0.0355 | 2.80 |
| Cl i | 0.1716 | 0.6204 | 0.2339 | 0.0472 | 0.0807 | 0.1204 | 0.0828 | 6.53 |
| Cl i | 0.2156 | 0.1512 | 0.1713 | 0.0268 | 0.0408 | 0.0585 | 0.0420 | 3.32 |
| Cl i | 0.5857 | 0.8743 | 0.4393 | 0.0260 | 0.0425 | 0.0815 | 0.0500 | 3.95 |
| Cl i | 0.4492 | 0.0575 | 0.7933 | 0.0396 | 0.0719 | 0.1081 | 0.0732 | 5.78 |
| Cl i | 0.5051 | 0.4115 | 0.2590 | 0.0290 | 0.0403 | 0.0437 | 0.0377 | 2.97 |
| Cl i | 0.9851 | 0.0266 | 0.7081 | 0.0290 | 0.0362 | 0.1609 | 0.0754 | 5.95 |
| Cl i | 0.7086 | 0.5787 | 0.1242 | 0.0282 | 0.0486 | 0.0927 | 0.0565 | 4.46 |
| Cl i | 0.9223 | 0.3236 | 0.9952 | 0.0269 | 0.0433 | 0.0607 | 0.0436 | 3.45 |
| Cl i | 0.5534 | 0.2523 | 0.0345 | 0.0263 | 0.0388 | 0.1199 | 0.0616 | 4.87 |
| Cl i | 0.2372 | 0.7619 | 0.5741 | 0.0262 | 0.0335 | 0.0718 | 0.0438 | 3.46 |
| Cl i | 0.1386 | 0.3104 | 0.3878 | 0.0267 | 0.0348 | 0.0810 | 0.0475 | 3.75 |
| Cl i | 0.8782 | 0.6236 | 0.3762 | 0.0341 | 0.0353 | 0.0551 | 0.0415 | 3.28 |
| K i | 0.4237 | 0.1548 | 0.3605 | 0.0358 | 0.0404 | 0.0490 | 0.0418 | 3.30 |
| K i | 0.7301 | 0.5875 | 0.9284 | 0.0379 | 0.0427 | 0.0660 | 0.0489 | 3.86 |
| Cs b | 0.0001 | 0.0001 | 0.5002 | 0.0291 | 0.0420 | 0.1185 | 0.0632 | 4.99 |
| Cs i | 0.1487 | 0.7175 | 0.7873 | 0.0321 | 0.0344 | 0.0839 | 0.0501 | 3.96 |
| Au i | 0.6419 | 0.2179 | 0.7827 | 0.0320 | 0.0393 | 0.1037 | 0.0584 | 4.61 |
| Hg i | 0.1370 | 0.2295 | 0.7874 | 0.0259 | 0.0422 | 0.2016 | 0.0899 | 7.10 |
| Hg i | 0.5616 | 0.6393 | 0.3524 | 0.0269 | 0.0370 | 0.0449 | 0.0363 | 2.86 |
| Hg i | 0.8162 | 0.4662 | 0.5171 | 0.0287 | 0.0386 | 0.0675 | 0.0449 | 3.55 |
| Hg d | 0.5004 | 0.9999 | 0.0002 | 0.0252 | 0.0335 | 0.2261 | 0.0949 | 7.49 |
| Hg i | 0.1384 | 0.9181 | 0.0841 | 0.0296 | 0.0332 | 0.0382 | 0.0337 | 2.66 |

| T (K) | Mean U of Cl | Mean U of K | Mean U of Cs | Mean U of Au | Mean U of Hg |
| --- | --- | --- | --- | --- | --- |
| 0 | 0.0051 | 0.0054 | 0.0034 | 0.0027 | 0.0025 |
| 100 | 0.0183 | 0.0160 | 0.0184 | 0.0196 | 0.0189 |
| 200 | 0.0351 | 0.0305 | 0.0364 | 0.0390 | 0.0374 |
| 300 | 0.0522 | 0.0453 | 0.0545 | 0.0584 | 0.0560 |
| 400 | 0.0694 | 0.0602 | 0.0726 | 0.0778 | 0.0747 |
| 600 | 0.1039 | 0.0901 | 0.1088 | 0.1166 | 0.1120 |
| 900 | 0.1557 | 0.1351 | 0.1632 | 0.1749 | 0.1680 |

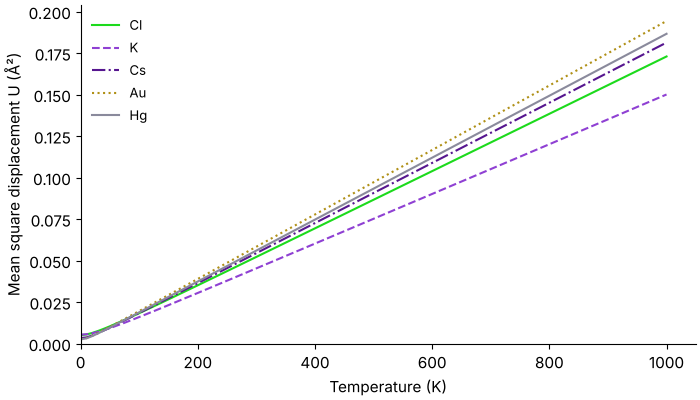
The harmonic mean square displacement along one direction in S17, averaged over directions and over each element's atoms. What remains at 0 K is zero-point motion.

#### The strongest X-ray line, worked through

For 0 1 1, d = 7.3079 Å, so 2θ = 12.10° and sin θ/λ = 0.0684 per Å. Each element's sum is over its atoms in the calculated cell of 45, and holds their phases and thermal factors.

| Element | f (electrons) | Sum, real part | Imaginary part |
| --- | --- | --- | --- |
| Cl | 16.11 | −0.871 | −0.446 |
| K | 17.68 | 3.476 | 1.773 |
| Cs | 52.53 | 2.618 | 1.339 |
| Au | 77.09 | −1.744 | −0.888 |
| Hg | 78.03 | −7.907 | −4.038 |

Adding f times each sum gives |F| = 635.9 electrons. The line's strength is |F|² times the number of equivalent reflections, 2, times the Lorentz and polarisation factor (1 + cos²2θ)/(sin²θ·cos θ) = 177.0. Neutrons have the same form without the factor 1 + cos²2θ.

#### Lines

From 2θ = 3.1° to 70°, 321 distinct reflections reach 1% of the strongest for X-rays or for neutrons. These are the 150 strongest. Reflections that overlap are listed apart.

| h k l | d (Å) | 2θ (°) | Equivalents | X-ray F (electrons) | X-ray strength (strongest = 100) | Neutron F (fm) | Neutron strength (strongest = 100) |
| --- | --- | --- | --- | --- | --- | --- | --- |
| 0 1 −1 | 8.4328 | 10.48 | 2 | 36.7 | 0.4 | 21.5 | 5.4 |
| 0 1 1 | 7.3079 | 12.10 | 2 | 635.9 | 100.0 | 106.7 | 100.0 |
| 1 −1 0 | 6.6586 | 13.29 | 2 | 11.1 | 0.0 | 22.7 | 3.8 |
| 1 0 −2 | 6.5421 | 13.52 | 2 | 166.2 | 5.5 | 21.1 | 3.1 |
| 1 1 −1 | 6.2584 | 14.14 | 2 | 192.0 | 6.6 | 19.7 | 2.5 |
| 0 0 3 | 5.1152 | 17.32 | 2 | 178.2 | 3.8 | 9.5 | 0.4 |
| 1 −1 2 | 4.9413 | 17.94 | 2 | 233.8 | 6.1 | 86.7 | 30.4 |
| 1 0 −3 | 4.9054 | 18.07 | 2 | 167.4 | 3.1 | 31.8 | 4.0 |
| 0 1 −3 | 4.8017 | 18.46 | 2 | 119.7 | 1.5 | 27.9 | 3.0 |
| 1 1 −3 | 4.5285 | 19.59 | 2 | 75.6 | 0.5 | 31.1 | 3.3 |
| 0 2 −2 | 4.2164 | 21.05 | 2 | 206.3 | 3.4 | 4.2 | 0.1 |
| −1 1 3 | 4.1293 | 21.50 | 2 | 198.8 | 3.0 | 7.3 | 0.2 |
| 1 −2 1 | 4.0973 | 21.67 | 2 | 414.3 | 12.9 | 0.1 | 0.0 |
| 1 0 3 | 4.0895 | 21.71 | 2 | 379.5 | 10.8 | 20.4 | 1.2 |
| 2 1 −2 | 3.8853 | 22.87 | 2 | 623.5 | 26.1 | 76.6 | 14.8 |
| −2 1 2 | 3.8528 | 23.07 | 2 | 61.4 | 0.2 | 42.7 | 4.5 |
| 0 0 4 | 3.8364 | 23.17 | 2 | 268.4 | 4.7 | 49.4 | 6.0 |
| 2 0 −3 | 3.7847 | 23.49 | 2 | 758.1 | 36.4 | 140.1 | 47.0 |
| 0 2 2 | 3.6540 | 24.34 | 2 | 826.3 | 40.2 | 67.8 | 10.3 |
| 1 −2 3 | 3.3279 | 26.77 | 2 | 358.4 | 6.2 | 55.8 | 5.8 |
| −2 2 1 | 3.2783 | 27.18 | 2 | 257.1 | 3.1 | 82.9 | 12.4 |
| 1 −1 4 | 3.2733 | 27.22 | 2 | 484.6 | 10.9 | 121.2 | 26.5 |
| 2 0 −4 | 3.2710 | 27.24 | 2 | 319.4 | 4.7 | 72.1 | 9.4 |
| 2 −2 1 | 3.2295 | 27.60 | 2 | 316.1 | 4.5 | 81.5 | 11.7 |
| 1 2 2 | 3.2020 | 27.84 | 2 | 35.7 | 0.1 | 43.4 | 3.3 |
| 2 2 −1 | 3.1603 | 28.22 | 2 | 462.3 | 9.2 | 66.3 | 7.4 |
| 2 1 −4 | 3.1562 | 28.25 | 2 | 136.6 | 0.8 | 52.8 | 4.7 |
| 1 2 −4 | 3.1268 | 28.52 | 2 | 485.2 | 9.9 | 167.3 | 46.2 |
| 1 1 −5 | 3.0720 | 29.04 | 2 | 464.9 | 8.7 | 200.8 | 64.2 |
| 0 0 5 | 3.0691 | 29.07 | 2 | 166.5 | 1.1 | 60.8 | 5.9 |
| 2 −1 3 | 3.0523 | 29.24 | 2 | 361.0 | 5.2 | 58.1 | 5.3 |
| 0 3 0 | 3.0244 | 29.51 | 2 | 87.1 | 0.3 | 49.9 | 3.9 |
| 2 −2 2 | 3.0146 | 29.61 | 2 | 472.4 | 8.7 | 118.7 | 21.7 |
| −2 1 4 | 3.0038 | 29.72 | 2 | 422.4 | 6.9 | 32.8 | 1.6 |
| 3 0 0 | 2.9865 | 29.89 | 2 | 488.3 | 9.1 | 163.3 | 40.3 |
| −3 1 1 | 2.9415 | 30.36 | 2 | 464.4 | 7.9 | 195.5 | 56.0 |
| 1 −3 0 | 2.9408 | 30.37 | 2 | 7.2 | 0.0 | 83.8 | 10.3 |
| 1 1 4 | 2.9351 | 30.43 | 2 | 2.6 | 0.0 | 76.2 | 8.5 |
| 0 3 1 | 2.8800 | 31.03 | 2 | 139.3 | 0.7 | 91.7 | 11.8 |
| −3 1 2 | 2.8685 | 31.15 | 2 | 91.5 | 0.3 | 75.8 | 8.0 |
| 2 2 1 | 2.8676 | 31.16 | 2 | 247.3 | 2.1 | 78.7 | 8.6 |
| 1 3 −1 | 2.8613 | 31.24 | 2 | 179.8 | 1.1 | 61.3 | 5.2 |
| −2 2 3 | 2.8377 | 31.50 | 2 | 313.9 | 3.4 | 112.9 | 17.4 |
| 1 −3 2 | 2.8317 | 31.57 | 2 | 251.7 | 2.1 | 55.0 | 4.1 |
| −1 1 5 | 2.8264 | 31.63 | 2 | 247.6 | 2.1 | 111.6 | 16.9 |
| 1 2 3 | 2.8120 | 31.80 | 2 | 173.0 | 1.0 | 91.6 | 11.3 |
| 3 −1 1 | 2.7826 | 32.14 | 2 | 765.3 | 19.1 | 219.1 | 63.3 |
| −1 2 4 | 2.7589 | 32.43 | 2 | 246.0 | 1.9 | 91.6 | 10.9 |
| 0 2 −5 | 2.7583 | 32.43 | 2 | 830.1 | 22.0 | 234.8 | 71.4 |
| 1 −1 5 | 2.7497 | 32.54 | 2 | 195.4 | 1.2 | 54.1 | 3.8 |
| 2 −2 3 | 2.7453 | 32.59 | 2 | 184.8 | 1.1 | 48.0 | 3.0 |
| 2 −1 4 | 2.6649 | 33.60 | 2 | 228.2 | 1.5 | 51.6 | 3.2 |
| 1 1 −6 | 2.6055 | 34.39 | 2 | 28.5 | 0.0 | 64.2 | 4.8 |
| 3 1 −4 | 2.5602 | 35.02 | 2 | 519.1 | 7.3 | 163.2 | 29.9 |
| 2 3 −1 | 2.4797 | 36.20 | 2 | 119.4 | 0.4 | 56.3 | 3.4 |
| 2 −2 4 | 2.4706 | 36.33 | 2 | 552.4 | 7.6 | 167.0 | 29.3 |
| 0 3 3 | 2.4360 | 36.87 | 2 | 670.2 | 10.8 | 229.7 | 54.0 |
| 2 3 0 | 2.4150 | 37.20 | 2 | 634.3 | 9.5 | 148.5 | 22.2 |
| 1 2 −6 | 2.4125 | 37.24 | 2 | 208.5 | 1.0 | 54.0 | 2.9 |
| 2 −3 3 | 2.3419 | 38.41 | 2 | 173.2 | 0.7 | 74.4 | 5.3 |
| −2 2 5 | 2.2984 | 39.16 | 2 | 531.5 | 6.0 | 72.5 | 4.8 |
| 1 −4 1 | 2.2555 | 39.94 | 2 | 326.4 | 2.2 | 62.8 | 3.5 |
| 3 1 3 | 2.2196 | 40.61 | 2 | 438.6 | 3.8 | 34.0 | 1.0 |
| 0 4 −3 | 2.2108 | 40.78 | 2 | 488.4 | 4.6 | 42.0 | 1.5 |
| −3 3 1 | 2.2080 | 40.84 | 2 | 553.4 | 5.9 | 88.0 | 6.6 |
| 1 4 −2 | 2.1965 | 41.06 | 2 | 417.7 | 3.3 | 133.6 | 15.0 |
| 0 0 7 | 2.1922 | 41.14 | 2 | 588.6 | 6.6 | 85.2 | 6.1 |
| −1 4 1 | 2.1867 | 41.25 | 2 | 531.9 | 5.3 | 166.5 | 23.1 |
| 1 2 5 | 2.1831 | 41.32 | 2 | 530.3 | 5.3 | 172.6 | 24.8 |
| 2 1 5 | 2.1602 | 41.78 | 2 | 342.0 | 2.1 | 70.7 | 4.1 |
| 3 1 −6 | 2.1587 | 41.81 | 2 | 129.2 | 0.3 | 80.6 | 5.3 |
| 3 2 2 | 2.1440 | 42.11 | 2 | 430.8 | 3.3 | 142.4 | 16.3 |
| 4 0 −4 | 2.1386 | 42.22 | 2 | 55.2 | 0.1 | 65.2 | 3.4 |
| 4 1 −4 | 2.0867 | 43.33 | 2 | 150.6 | 0.4 | 62.4 | 3.0 |
| −3 3 3 | 2.0636 | 43.84 | 2 | 245.0 | 1.0 | 72.6 | 4.0 |
| 1 3 4 | 2.0584 | 43.95 | 2 | 80.7 | 0.1 | 73.4 | 4.0 |
| 2 −4 2 | 2.0486 | 44.17 | 2 | 388.0 | 2.4 | 70.6 | 3.7 |
| 4 1 1 | 2.0481 | 44.19 | 2 | 240.5 | 0.9 | 92.8 | 6.4 |
| 2 0 6 | 2.0448 | 44.26 | 2 | 389.7 | 2.4 | 79.3 | 4.6 |
| 2 −2 6 | 1.9937 | 45.46 | 2 | 135.7 | 0.3 | 78.1 | 4.3 |
| 4 1 −5 | 1.9866 | 45.63 | 2 | 462.3 | 3.2 | 171.4 | 20.6 |
| 1 4 −5 | 1.9636 | 46.19 | 2 | 148.8 | 0.3 | 69.9 | 3.3 |
| 4 2 0 | 1.9451 | 46.66 | 2 | 240.7 | 0.8 | 91.9 | 5.7 |
| 2 4 −4 | 1.9356 | 46.90 | 2 | 202.7 | 0.6 | 80.3 | 4.3 |
| 3 −2 5 | 1.9006 | 47.82 | 2 | 210.2 | 0.6 | 71.8 | 3.3 |
| 4 0 −6 | 1.8923 | 48.04 | 2 | 424.4 | 2.4 | 94.2 | 5.7 |
| 3 −3 4 | 1.8918 | 48.06 | 2 | 171.8 | 0.4 | 82.9 | 4.4 |
| 2 4 1 | 1.8890 | 48.13 | 2 | 657.5 | 5.7 | 183.7 | 21.5 |
| 4 1 −6 | 1.8711 | 48.62 | 2 | 264.2 | 0.9 | 81.6 | 4.2 |
| 2 3 −7 | 1.8633 | 48.84 | 2 | 399.0 | 2.0 | 82.9 | 4.3 |
| 4 −2 3 | 1.8499 | 49.21 | 2 | 128.8 | 0.2 | 105.9 | 6.9 |
| 2 2 −8 | 1.8491 | 49.24 | 2 | 474.2 | 2.8 | 119.2 | 8.7 |
| 1 −3 7 | 1.8379 | 49.56 | 2 | 177.2 | 0.4 | 119.8 | 8.7 |
| 3 2 4 | 1.8378 | 49.56 | 2 | 299.1 | 1.1 | 135.6 | 11.2 |
| 0 5 −2 | 1.8339 | 49.67 | 2 | 349.4 | 1.5 | 151.7 | 13.9 |
| −3 4 2 | 1.8280 | 49.85 | 2 | 417.1 | 2.1 | 209.6 | 26.5 |
| 0 4 4 | 1.8270 | 49.87 | 2 | 684.5 | 5.7 | 153.6 | 14.2 |
| 5 0 −1 | 1.8242 | 49.95 | 2 | 342.6 | 1.4 | 83.4 | 4.2 |
| 0 1 8 | 1.8180 | 50.14 | 2 | 446.2 | 2.4 | 206.1 | 25.3 |
| −5 1 2 | 1.8119 | 50.32 | 2 | 411.6 | 2.0 | 100.1 | 5.9 |
| −2 3 6 | 1.8101 | 50.37 | 2 | 507.6 | 3.1 | 150.8 | 13.5 |
| 1 −5 0 | 1.8081 | 50.43 | 2 | 349.6 | 1.5 | 70.0 | 2.9 |
| 3 4 −3 | 1.7847 | 51.14 | 2 | 194.6 | 0.4 | 96.2 | 5.3 |
| 4 3 −3 | 1.7845 | 51.15 | 2 | 367.1 | 1.6 | 77.8 | 3.5 |
| 4 2 2 | 1.7819 | 51.23 | 2 | 208.8 | 0.5 | 76.8 | 3.4 |
| 1 5 −1 | 1.7791 | 51.31 | 2 | 350.3 | 1.4 | 150.7 | 13.0 |
| 1 5 −3 | 1.7663 | 51.71 | 2 | 312.4 | 1.1 | 104.8 | 6.2 |
| 4 0 −7 | 1.7614 | 51.87 | 2 | 328.4 | 1.2 | 117.5 | 7.8 |
| 2 2 6 | 1.7570 | 52.01 | 2 | 383.5 | 1.6 | 86.4 | 4.2 |
| 4 3 −4 | 1.7552 | 52.06 | 2 | 232.6 | 0.6 | 85.3 | 4.1 |
| −3 2 7 | 1.7533 | 52.12 | 2 | 216.1 | 0.5 | 115.2 | 7.4 |
| 3 3 3 | 1.7502 | 52.22 | 2 | 326.8 | 1.2 | 135.3 | 10.2 |
| −3 1 8 | 1.7262 | 53.01 | 2 | 110.3 | 0.1 | 83.8 | 3.8 |
| −1 2 8 | 1.7107 | 53.52 | 2 | 252.2 | 0.7 | 104.8 | 5.9 |
| −3 4 4 | 1.6888 | 54.28 | 2 | 276.3 | 0.8 | 114.5 | 6.9 |
| 4 2 3 | 1.6831 | 54.47 | 2 | 258.9 | 0.7 | 82.0 | 3.5 |
| 2 −5 3 | 1.6796 | 54.60 | 2 | 244.4 | 0.6 | 131.5 | 9.0 |
| −2 3 7 | 1.6636 | 55.17 | 2 | 178.2 | 0.3 | 78.4 | 3.1 |
| −4 3 5 | 1.6566 | 55.42 | 2 | 156.8 | 0.2 | 84.5 | 3.6 |
| 4 −4 1 | 1.6486 | 55.71 | 2 | 73.4 | 0.1 | 101.5 | 5.2 |
| −2 1 9 | 1.6482 | 55.73 | 2 | 176.3 | 0.3 | 95.4 | 4.6 |
| 3 −3 6 | 1.6471 | 55.77 | 2 | 423.8 | 1.7 | 164.8 | 13.6 |
| 1 −1 9 | 1.6376 | 56.12 | 2 | 35.6 | 0.0 | 91.2 | 4.1 |
| 3 0 7 | 1.6137 | 57.02 | 2 | 271.1 | 0.7 | 123.4 | 7.4 |
| −1 4 6 | 1.6029 | 57.44 | 2 | 22.8 | 0.0 | 78.4 | 2.9 |
| 4 4 −2 | 1.5801 | 58.35 | 2 | 475.2 | 1.9 | 161.6 | 12.2 |
| 4 4 0 | 1.5313 | 60.40 | 2 | 76.9 | 0.0 | 85.7 | 3.3 |
| 3 3 5 | 1.5310 | 60.41 | 2 | 389.1 | 1.2 | 123.0 | 6.7 |
| 0 6 −1 | 1.5293 | 60.49 | 2 | 418.7 | 1.4 | 125.7 | 7.0 |
| −3 5 3 | 1.5234 | 60.75 | 2 | 456.5 | 1.6 | 114.6 | 5.8 |
| 3 5 −4 | 1.5225 | 60.79 | 2 | 234.0 | 0.4 | 95.9 | 4.0 |
| 0 2 9 | 1.5170 | 61.03 | 2 | 495.3 | 1.9 | 128.8 | 7.2 |
| −6 1 1 | 1.5133 | 61.20 | 2 | 181.1 | 0.3 | 99.0 | 4.3 |
| −4 2 8 | 1.5019 | 61.71 | 2 | 333.3 | 0.8 | 90.5 | 3.5 |
| 1 4 −9 | 1.4945 | 62.05 | 2 | 278.7 | 0.6 | 106.4 | 4.8 |
| 5 3 0 | 1.4882 | 62.34 | 2 | 257.2 | 0.5 | 106.8 | 4.8 |
| 1 3 −10 | 1.4870 | 62.40 | 2 | 278.4 | 0.6 | 142.4 | 8.6 |
| −3 2 9 | 1.4870 | 62.40 | 2 | 126.9 | 0.1 | 90.8 | 3.5 |
| 1 −6 4 | 1.4719 | 63.11 | 2 | 283.9 | 0.6 | 93.2 | 3.6 |
| 4 −5 0 | 1.4712 | 63.14 | 2 | 303.3 | 0.7 | 107.5 | 4.8 |
| 2 −6 2 | 1.4685 | 63.27 | 2 | 187.1 | 0.3 | 120.7 | 6.0 |
| 1 0 10 | 1.4625 | 63.56 | 2 | 338.1 | 0.8 | 123.1 | 6.2 |
| 6 −1 1 | 1.4610 | 63.64 | 2 | 264.1 | 0.5 | 107.8 | 4.8 |
| 6 −2 0 | 1.4548 | 63.94 | 2 | 238.6 | 0.4 | 126.9 | 6.6 |
| 3 1 8 | 1.4231 | 65.54 | 2 | 199.2 | 0.3 | 113.4 | 5.1 |
| 6 −2 2 | 1.3913 | 67.24 | 2 | 373.7 | 0.9 | 115.3 | 5.1 |
| 0 4 −10 | 1.3791 | 67.91 | 2 | 339.5 | 0.7 | 110.5 | 4.6 |
| 5 −3 5 | 1.3644 | 68.75 | 2 | 323.4 | 0.6 | 117.1 | 5.1 |
| 2 −4 9 | 1.3577 | 69.14 | 2 | 346.7 | 0.7 | 125.4 | 5.8 |
| 1 6 −7 | 1.3472 | 69.75 | 2 | 277.4 | 0.4 | 116.4 | 4.9 |

### Limits

As a test, six supercells were drawn from the harmonic phonons' own distribution of displacements, with zero-point motion. This is the rms force that the harmonic constants miss in them, as a share of the whole, at the first of 100, 300 and 600 K where it passes 40%. The test's supercell is smaller than the phonons', and has harmonic constants of its own. A large share need not shift an element's mean frequency much.

| T (K) | All atoms of S17 | Cl | K | Cs | Au | Hg |
| --- | --- | --- | --- | --- | --- | --- |
| 300 | 53% | 54% | 58% | 69% | 36% | 53% |

Texture, absorption, anomalous scattering and diffuse scattering are left out. No thermal expansion could be calculated for S17, so its cell is the static one, and a warm sample's lines would shift. Neutrons are strongly absorbed by natural Hg, and that absorption is left out. With the force constants interpolated between the supercell's own wave vectors, S17 has imaginary modes down to 0.28i THz, which are left out of any sum that meets them. At q = (−1/2, −1/2, −1/2) in the conventional cell's reciprocal axes, interpolation gives 0.28i THz, and a supercell that holds that wave vector gives 0.27i THz. So the potential has a weak instability there, and values that hang on the lowest modes are unsure. In S17 53% of the rms force at 300 K isn't harmonic, so its values at that temperature and above are rough. No separate long-range electric term is added to the phonons, so the splitting of longitudinal from transverse optical modes is missing at Γ and rough near it.

## Local structure and the atoms' vibrations of polymorph S17

The phonons here are calculated in the learned interatomic potential that was used for the structure search.

Total scattering and X-ray absorption fine structure see distances between atoms, blurred by vibration. Neighbours tend to move together, so the blur is less than their separate motions would give. For two atoms joined by the unit vector d, the mean square relative displacement is σ² = d·U₁·d + d·U₂·d − 2⟨(d·u₁)(d·u₂)⟩, where U is an atom's own mean square displacement and the last term is summed over all the phonons with their phases.

### Polymorph S17

The phonons are the learned potential's, from a supercell of 1485 atoms and a mesh of 8×8×6 wave vectors. Distances are those of its static structure, with no thermal expansion.

#### Near contacts

Each row is a set of contacts that symmetry makes equal, in the first shell of its two elements. Two elements are listed if their shortest distance is within 1.25 times the larger of their nearest-neighbour distances. A shell ends at the widest gap in their distances that begins within 1.35 times the shortest. σ² is in Å². The last column is the share of the two atoms' separate motion at 300 K that their moving together removes.

| Pair | Length (Å) | In the primitive cell | σ² at 20 K | σ² at 100 K | σ² at 200 K | σ² at 300 K | σ² at 450 K | σ² at 600 K | Correlation |
| --- | --- | --- | --- | --- | --- | --- | --- | --- | --- |
| K–Cl | 3.096 | 2 | 0.0063 | 0.0088 | 0.0147 | 0.0212 | 0.0313 | 0.0414 | 71% |
| K–Cl | 3.127 | 2 | 0.0065 | 0.0095 | 0.0161 | 0.0232 | 0.0342 | 0.0453 | 68% |
| K–Cl | 3.136 | 2 | 0.0069 | 0.0105 | 0.0180 | 0.0262 | 0.0387 | 0.0513 | 69% |
| K–Cl | 3.166 | 2 | 0.0071 | 0.0109 | 0.0188 | 0.0273 | 0.0404 | 0.0536 | 64% |
| K–Cl | 3.178 | 2 | 0.0075 | 0.0119 | 0.0208 | 0.0304 | 0.0450 | 0.0597 | 64% |
| K–Cl | 3.181 | 2 | 0.0073 | 0.0114 | 0.0199 | 0.0290 | 0.0428 | 0.0568 | 69% |
| K–Cl | 3.185 | 2 | 0.0077 | 0.0124 | 0.0218 | 0.0319 | 0.0472 | 0.0627 | 66% |
| K–Cl | 3.238 | 2 | 0.0081 | 0.0137 | 0.0244 | 0.0357 | 0.0530 | 0.0704 | 58% |
| K–Cl | 3.241 | 2 | 0.0078 | 0.0134 | 0.0238 | 0.0348 | 0.0517 | 0.0686 | 52% |
| K–Cl | 3.247 | 2 | 0.0088 | 0.0158 | 0.0286 | 0.0420 | 0.0624 | 0.0829 | 64% |
| K–Cl | 3.277 | 2 | 0.0082 | 0.0151 | 0.0272 | 0.0399 | 0.0593 | 0.0788 | 45% |
| K–Cl | 3.297 | 2 | 0.0092 | 0.0167 | 0.0304 | 0.0446 | 0.0664 | 0.0882 | 44% |
| K–Cl | 3.345 | 2 | 0.0093 | 0.0189 | 0.0349 | 0.0514 | 0.0765 | 0.1018 | 42% |
| K–Cl | 3.362 | 2 | 0.0094 | 0.0190 | 0.0350 | 0.0516 | 0.0769 | 0.1022 | 34% |
| K–Cl | 3.467 | 2 | 0.0127 | 0.0297 | 0.0563 | 0.0836 | 0.1248 | 0.1661 | 7% |
| K–Cl | 3.563 | 2 | 0.0142 | 0.0373 | 0.0715 | 0.1063 | 0.1588 | 0.2115 | −7% |
| Cs–Cl | 3.286 | 2 | 0.0043 | 0.0064 | 0.0108 | 0.0157 | 0.0231 | 0.0306 | 78% |
| Cs–Cl | 3.333 | 2 | 0.0046 | 0.0071 | 0.0123 | 0.0178 | 0.0263 | 0.0349 | 73% |
| Cs–Cl | 3.396 | 2 | 0.0050 | 0.0084 | 0.0149 | 0.0218 | 0.0324 | 0.0430 | 68% |
| Cs–Cl | 3.445 | 2 | 0.0056 | 0.0100 | 0.0179 | 0.0263 | 0.0391 | 0.0519 | 71% |
| Cs–Cl | 3.488 | 2 | 0.0060 | 0.0113 | 0.0206 | 0.0303 | 0.0451 | 0.0600 | 62% |
| Cs–Cl | 3.530 | 2 | 0.0071 | 0.0158 | 0.0296 | 0.0438 | 0.0653 | 0.0869 | 62% |
| Cs–Cl | 3.541 | 2 | 0.0069 | 0.0144 | 0.0267 | 0.0394 | 0.0587 | 0.0781 | 49% |
| Cs–Cl | 3.607 | 2 | 0.0073 | 0.0160 | 0.0300 | 0.0443 | 0.0661 | 0.0880 | 49% |
| Cs–Cl | 3.672 | 2 | 0.0081 | 0.0188 | 0.0356 | 0.0528 | 0.0789 | 0.1049 | 28% |
| Cs–Cl | 3.688 | 2 | 0.0087 | 0.0215 | 0.0410 | 0.0609 | 0.0910 | 0.1211 | 44% |
| Cs–Cl | 3.700 | 2 | 0.0093 | 0.0241 | 0.0462 | 0.0688 | 0.1027 | 0.1368 | 44% |
| Cs–Cl | 3.708 | 2 | 0.0106 | 0.0307 | 0.0594 | 0.0884 | 0.1323 | 0.1762 | 25% |
| Cs–Cl | 3.745 | 2 | 0.0094 | 0.0243 | 0.0465 | 0.0691 | 0.1033 | 0.1375 | 31% |
| Cs–Cl | 3.799 | 2 | 0.0131 | 0.0407 | 0.0794 | 0.1185 | 0.1773 | 0.2362 | 36% |
| Cs–Cl | 3.907 | 2 | 0.0144 | 0.0477 | 0.0933 | 0.1394 | 0.2087 | 0.2780 | 9% |
| Cs–Cl | 4.069 | 2 | 0.0173 | 0.0714 | 0.1410 | 0.2109 | 0.3160 | 0.4212 | −13% |
| Cs–Cl | 4.138 | 2 | 0.0178 | 0.0735 | 0.1453 | 0.2174 | 0.3258 | 0.4342 | −14% |
| Au–Cl | 2.276 | 2 | 0.0017 | 0.0017 | 0.0021 | 0.0026 | 0.0036 | 0.0046 | 99% |
| Au–Cl | 2.280 | 2 | 0.0017 | 0.0017 | 0.0021 | 0.0026 | 0.0036 | 0.0046 | 99% |
| Hg–Cl | 2.283 | 2 | 0.0016 | 0.0016 | 0.0019 | 0.0024 | 0.0033 | 0.0042 | 97% |
| Hg–Cl | 2.285 | 2 | 0.0016 | 0.0016 | 0.0019 | 0.0024 | 0.0032 | 0.0041 | 97% |
| Hg–Cl | 2.287 | 2 | 0.0016 | 0.0017 | 0.0020 | 0.0025 | 0.0034 | 0.0044 | 97% |
| Hg–Cl | 2.304 | 2 | 0.0017 | 0.0018 | 0.0022 | 0.0027 | 0.0038 | 0.0048 | 95% |
| Hg–Cl | 2.311 | 2 | 0.0017 | 0.0018 | 0.0022 | 0.0028 | 0.0038 | 0.0050 | 95% |
| Hg–Cl | 2.328 | 2 | 0.0018 | 0.0019 | 0.0024 | 0.0032 | 0.0044 | 0.0057 | 95% |
| Hg–Cl | 2.335 | 2 | 0.0018 | 0.0020 | 0.0025 | 0.0033 | 0.0046 | 0.0059 | 94% |
| Hg–Cl | 2.340 | 2 | 0.0018 | 0.0020 | 0.0025 | 0.0032 | 0.0045 | 0.0058 | 95% |
| Hg–Cl | 2.341 | 2 | 0.0018 | 0.0020 | 0.0025 | 0.0033 | 0.0046 | 0.0059 | 95% |
| K–Au | 3.772 | 2 | 0.0080 | 0.0204 | 0.0391 | 0.0581 | 0.0869 | 0.1156 | 45% |
| K–Au | 3.797 | 2 | 0.0079 | 0.0199 | 0.0381 | 0.0566 | 0.0845 | 0.1126 | 54% |

Where a shell is narrow, a measurement sees its thermal σ² and the static variance of its lengths added together. By kind, and split at any gap of over 0.2 Å, these are:

| Pair | Contacts in the primitive cell | Mean length (Å) | Static variance (Å²) | Thermal σ² at 20 K (Å²) | At 300 K | Range of lengths (Å) | Range of σ² at 300 K |
| --- | --- | --- | --- | --- | --- | --- | --- |
| K–Cl | 32 | 3.257 | 0.0151 | 0.0086 | 0.0425 | 3.096 to 3.563 | 0.0212 to 0.1063 |
| Cs–Cl | 34 | 3.650 | 0.0537 | 0.0091 | 0.0745 | 3.286 to 4.138 | 0.0157 to 0.2174 |
| Au–Cl | 4 | 2.278 | 0.0000 | 0.0017 | 0.0026 | 2.276 to 2.280 | 0.0026 to 0.0026 |
| Hg–Cl | 18 | 2.313 | 0.0005 | 0.0017 | 0.0029 | 2.283 to 2.341 | 0.0024 to 0.0033 |
| K–Au | 4 | 3.784 | 0.0002 | 0.0080 | 0.0574 | 3.772 to 3.797 | 0.0566 to 0.0581 |

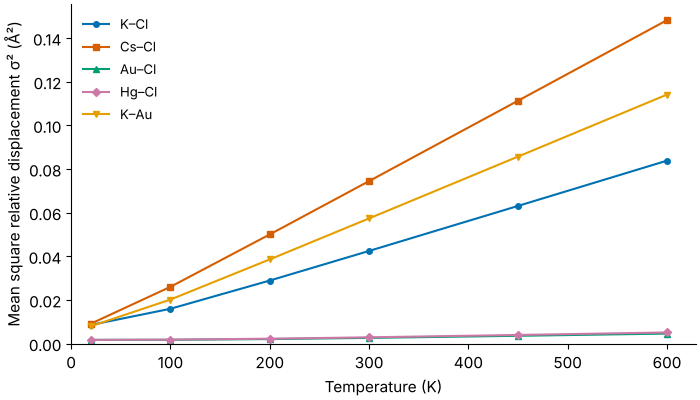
The mean σ² of each kind of near contact in S17. A stiff bond has a small value that rises slowly.

#### Pair distribution

Every pair within 13.5 Å adds a Gaussian of variance σ² at its distance. With ρᵢⱼ(r) the pairs of two elements per Å and per atom, each counted from both of its atoms, ρ the atoms per Å³ and w an element's weight, G(r) = Σ wᵢ·wⱼ·ρᵢⱼ(r)/(⟨w⟩²·r) − 4πr·ρ. Here ρ = 1/28.798. For X-rays w is taken as the atomic number, and for neutrons it is the natural element's scattering length in pymatgen's table. At 300 K, in 1/Å²:

| r (Å) | X-rays | neutrons |
| --- | --- | --- |
| 1.20 | −0.52 | −0.52 |
| 1.30 | −0.57 | −0.57 |
| 1.40 | −0.61 | −0.61 |
| 1.50 | −0.65 | −0.65 |
| 1.60 | −0.70 | −0.70 |
| 1.70 | −0.74 | −0.74 |
| 1.80 | −0.78 | −0.78 |
| 1.90 | −0.83 | −0.83 |
| 2.00 | −0.87 | −0.87 |
| 2.10 | −0.91 | −0.91 |
| 2.20 | −0.33 | −0.27 |
| 2.30 | 2.23 | 2.79 |
| 2.40 | −0.16 | 0.06 |
| 2.50 | −0.96 | −0.92 |
| 2.60 | −0.87 | −0.81 |
| 2.70 | −0.68 | −0.60 |
| 2.80 | −0.45 | −0.40 |
| 2.90 | −0.25 | −0.28 |
| 3.00 | −0.08 | −0.20 |
| 3.10 | 0.03 | −0.11 |
| 3.20 | 0.06 | 0.00 |
| 3.30 | 0.04 | 0.15 |
| 3.40 | 0.04 | 0.35 |
| 3.50 | 0.18 | 0.69 |
| 3.60 | 0.42 | 1.10 |
| 3.70 | 0.62 | 1.38 |
| 3.80 | 0.63 | 1.34 |
| 3.90 | 0.46 | 1.01 |
| 4.00 | 0.20 | 0.54 |
| 4.10 | −0.01 | 0.14 |
| 4.20 | −0.09 | −0.13 |
| 4.30 | −0.02 | −0.25 |
| 4.40 | 0.16 | −0.28 |
| 4.50 | 0.42 | −0.07 |
| 4.60 | 0.62 | 0.12 |
| 4.70 | 0.57 | −0.22 |
| 4.80 | 0.37 | −0.54 |
| 4.90 | 0.09 | −0.70 |
| 5.00 | −0.23 | −0.80 |
| 5.10 | −0.52 | −0.88 |
| 5.20 | −0.67 | −0.88 |
| 5.30 | −0.67 | −0.78 |
| 5.40 | −0.54 | −0.59 |
| 5.50 | −0.37 | −0.39 |
| 5.60 | −0.25 | −0.22 |
| 5.70 | −0.18 | −0.08 |
| 5.80 | −0.17 | 0.05 |
| 5.90 | −0.19 | 0.18 |
| 6.00 | −0.21 | 0.31 |
| 6.10 | −0.20 | 0.43 |
| 6.20 | −0.16 | 0.52 |
| 6.30 | −0.11 | 0.56 |
| 6.40 | −0.07 | 0.54 |
| 6.50 | −0.05 | 0.45 |
| 6.60 | −0.08 | 0.29 |
| 6.70 | −0.14 | 0.10 |
| 6.80 | −0.24 | −0.09 |
| 6.90 | −0.35 | −0.21 |
| 7.00 | −0.43 | −0.22 |
| 7.10 | −0.45 | −0.15 |
| 7.20 | −0.39 | −0.01 |
| 7.30 | −0.24 | 0.14 |
| 7.40 | 0.01 | 0.27 |
| 7.50 | 0.35 | 0.38 |
| 7.60 | 0.68 | 0.44 |
| 7.70 | 0.85 | 0.39 |
| 7.80 | 0.77 | 0.21 |
| 7.90 | 0.49 | −0.07 |
| 8.00 | 0.16 | −0.35 |

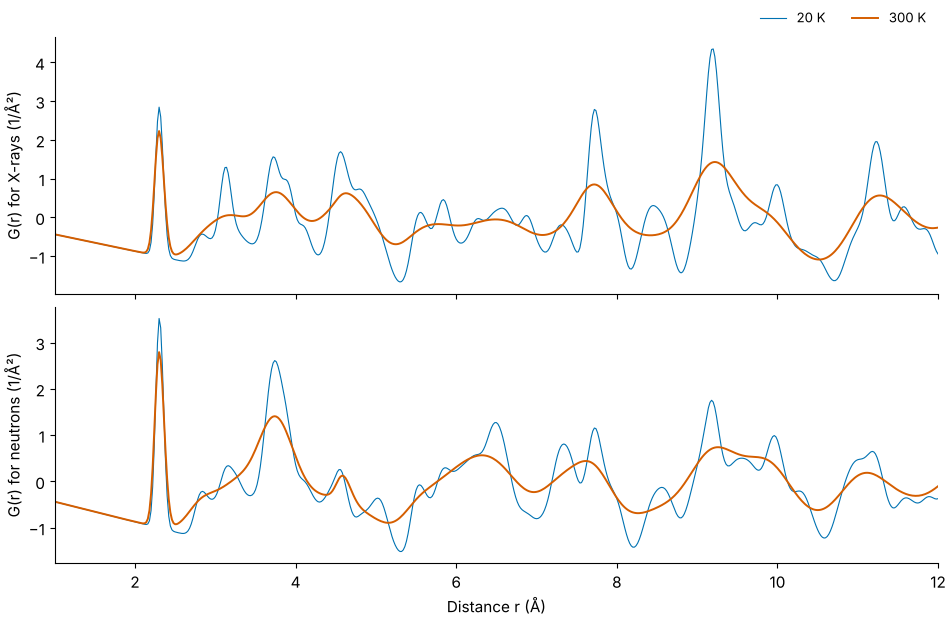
The reduced pair distribution function of S17 at 20 and 300 K, weighted for X-rays and for neutrons. The peaks' widths come from harmonic vibration alone, with no instrument's blur.

#### Kinetic energies and isotopes

An atom's kinetic energy K is half of its share of every mode's energy, and its mean force constant is its mass times its mean square angular frequency. K exceeds the classical 3kT/2 by an amount that, when hot, goes as the force constant over the mass, so among one element's sites the stiffest draws the heavy isotopes most. Modes too soft to count elsewhere are given their classical energy here. For a nominal isotope one unit heavier than the element's mean mass m, whether or not it has one, ln β = (K/kT − 3/2)/(m + 1), to first order in the mass. For the first site below at 300 K that is (40.222/25.852 − 1.5)/(35.45 + 1) = 1.53×10⁻³. Between two phases at equilibrium the difference of their 1000 ln β is the vibrational part of the fractionation, per thousand. In the heaviest elements the nucleus's size matters more.

| Element | Atoms | Nearest neighbour (Å) | K at 20 K (meV) | K at 300 K | K at 600 K | Force constant (N/m) | 1000 ln β at 300 K | At 600 K |
| --- | --- | --- | --- | --- | --- | --- | --- | --- |
| Cl | 2 | 2.800 | 12.389 | 40.222 | 78.284 | 41 | 1.53 | 0.39 |
| Cl | 1 | 2.890 | 11.483 | 40.057 | 78.201 | 36 | 1.36 | 0.34 |
| Cl | 2 | 2.276 | 15.213 | 41.615 | 79.011 | 83 | 3.01 | 0.77 |
| Cl | 2 | 2.340 | 15.517 | 41.528 | 78.962 | 80 | 2.92 | 0.75 |
| Cl | 2 | 2.335 | 14.497 | 41.356 | 78.876 | 75 | 2.74 | 0.70 |
| Cl | 2 | 2.280 | 14.974 | 41.543 | 78.974 | 80 | 2.93 | 0.75 |
| Cl | 2 | 2.328 | 15.555 | 41.561 | 78.981 | 81 | 2.95 | 0.76 |
| Cl | 2 | 2.287 | 16.582 | 42.067 | 79.249 | 96 | 3.49 | 0.90 |
| Cl | 2 | 2.283 | 16.333 | 42.020 | 79.226 | 95 | 3.44 | 0.89 |
| Cl | 2 | 2.341 | 15.185 | 41.440 | 78.918 | 77 | 2.82 | 0.72 |
| Cl | 2 | 2.285 | 16.179 | 41.984 | 79.207 | 94 | 3.40 | 0.88 |
| Cl | 2 | 2.311 | 16.157 | 41.791 | 79.101 | 88 | 3.20 | 0.82 |
| Cl | 2 | 2.304 | 15.945 | 41.853 | 79.136 | 90 | 3.26 | 0.84 |
| Cl | 2 | 2.809 | 10.599 | 39.844 | 78.092 | 30 | 1.13 | 0.28 |
| K | 2 | 3.096 | 9.366 | 39.611 | 77.974 | 26 | 0.80 | 0.20 |
| K | 2 | 3.136 | 9.181 | 39.578 | 77.958 | 25 | 0.77 | 0.19 |
| Cs | 1 | 3.286 | 5.491 | 39.100 | 77.718 | 34 | 0.09 | 0.02 |
| Cs | 2 | 3.396 | 5.339 | 39.044 | 77.689 | 28 | 0.08 | 0.02 |
| Au | 2 | 2.276 | 7.066 | 39.702 | 78.030 | 149 | 0.18 | 0.05 |
| Hg | 2 | 2.283 | 6.782 | 39.758 | 78.063 | 163 | 0.19 | 0.05 |
| Hg | 2 | 2.328 | 6.852 | 39.633 | 77.995 | 141 | 0.16 | 0.04 |
| Hg | 2 | 2.304 | 6.893 | 39.704 | 78.033 | 153 | 0.18 | 0.05 |
| Hg | 1 | 2.285 | 6.858 | 39.764 | 78.067 | 164 | 0.19 | 0.05 |
| Hg | 2 | 2.340 | 6.959 | 39.627 | 77.992 | 140 | 0.16 | 0.04 |

### Limits

As a test, six supercells were drawn from the harmonic phonons' own distribution of displacements, with zero-point motion. This is the rms force that the harmonic constants miss in them, as a share of the whole, at the first of 100, 300 and 600 K where it passes 40%. The test's supercell is smaller than the phonons', and has harmonic constants of its own. A large share need not shift an element's mean frequency much.

| T (K) | All atoms of S17 | Cl | K | Cs | Au | Hg |
| --- | --- | --- | --- | --- | --- | --- |
| 300 | 53% | 54% | 58% | 69% | 36% | 53% |

The motion is harmonic, so the peaks are symmetric. These values have no error bar of their own. With the force constants interpolated between the supercell's own wave vectors, S17 has imaginary modes down to 0.28i THz, which are left out of any sum that meets them. At q = (−1/2, −1/2, −1/2) in the conventional cell's reciprocal axes, interpolation gives 0.28i THz, and a supercell that holds that wave vector gives 0.27i THz. So the potential has a weak instability there, and values that hang on the lowest modes are unsure. In S17 53% of the rms force at 300 K isn't harmonic, so its values at that temperature and above are rough. No separate long-range electric term is added to the phonons, so the splitting of longitudinal from transverse optical modes is missing at Γ and rough near it. Neutrons are strongly absorbed by natural Hg, and that absorption is left out.

## Optical properties of Cs3K4Hg9Au2Cl27 in polymorph S17

It is one ordered structure, in space group P-1.

#### Set-up

The cell has 45 atoms, and these vectors in Å, which fix the axes x, y and z and all fractional coordinates: a₁ = (9.2071, -0.0180, 0.0639); a₂ = (-0.4519, 9.1625, -0.0219); a₃ = (-2.4718, -3.2425, 15.3356). The ground state is that of r²SCAN+rVV10 in VASP, at 600 eV on a 3×3×2 mesh, with 470 valence electrons.

```
       N       E                     dE             d eps       ncg     rms          rms(c)
DAV:   1    -0.860097882432E+03   -0.86010E+03   -0.98444E+00  7920   0.138E+01    0.759E+00
DAV:   2    -0.860084990728E+03    0.12892E-01   -0.51488E-01  9840   0.365E+00    0.498E+00
DAV:   3    -0.860092293129E+03   -0.73024E-02   -0.13608E-01 10080   0.170E+00    0.102E+00
DAV:   4    -0.860090668119E+03    0.16250E-02   -0.19197E-02  9885   0.866E-01    0.766E-01
DAV:   5    -0.860090936115E+03   -0.26800E-03   -0.54603E-03 10635   0.329E-01    0.225E-01
DAV:   6    -0.860090854465E+03    0.81650E-04   -0.89888E-04  9525   0.211E-01    0.104E-01
DAV:   7    -0.860090895196E+03   -0.40731E-04   -0.19354E-04  8880   0.566E-02    0.587E-02
DAV:   8    -0.860090889381E+03    0.58156E-05   -0.14158E-05  4470   0.279E-02
   1 F= -.86009089E+03 E0= -.86009089E+03  d E =-.571945-104
```

Its density was then held while many empty bands were found on other meshes. ε₂ is the sum of the squared dipoles of all the vertical transitions at each energy, broadened by Gaussians of 0.1 eV, since tetrahedra need too much memory in so large a cell. This treats electrons and holes as independent, so it has no excitons, no local fields and no transitions that need a phonon. These are the optical run's main settings.

```
ENCUT = 600
NBANDS = 592
ISMEAR = 0
SIGMA = 0.1
METAGGA = R2SCAN
LUSE_VDW = True
BPARAM = 11.95
CPARAM = 0.0093
ICHARG = 11
LOPTICS = True
OMEGAMAX = 120
NEDOS = 12001
CSHIFT = 1e-06
```

#### Convergence

Both meshes are moved off Γ by half a step, along each axis that has more than one point. A point that lies right on a light band's edge gives that edge too much weight, and here the edge is at Γ.

On the 2×2×1 mesh VASP's real part begins with the static tensor:

```
  frequency dependent      REAL DIELECTRIC FUNCTION (independent particle, no local field effects) density-density
     E(ev)        X           Y           Z
    0.000000    3.892935    3.447729    3.537259
```

On the 3×3×2 mesh VASP's real part begins with the static tensor:

```
  frequency dependent      REAL DIELECTRIC FUNCTION (independent particle, no local field effects) density-density
     E(ev)        X           Y           Z
    0.000000    3.900079    3.449153    3.543440
```

| Mesh | Distinct points | Bands | Complete to (eV) | Least direct gap (eV) | ε₁(0) along x | Along y | Along z | Mean |
| --- | --- | --- | --- | --- | --- | --- | --- | --- |
| 2×2×1 | 2 | 600 | 23.83 | 2.972 | 3.893 | 3.448 | 3.537 | 3.626 |
| 3×3×2 | 9 | 600 | 23.59 | 2.875 | 3.900 | 3.449 | 3.543 | 3.631 |

A run is complete up to its top band's lowest level, measured from the valence top. VASP rounds the number of bands up to suit its processors, so two meshes can have unlike numbers. The finer mesh is the one used from here on. As a check, the static limit was also summed directly from the dipoles at the mesh's points, as ε = 1 + (8π e²/V) Σ w r²/ΔE, where r² is the squared dipole as a mean over x, y and z, with e² = 14.400 eV Å, V = 1294.47 Å³ and w each point's weight with its spins. That gives 3.631, against 3.631 from VASP. Up to 21 eV, where both runs are complete, this sum is 3.525 on the coarser mesh and 3.530 on the finer. The table shows how this sum and the oscillator strengths build up with the transitions' energy.

| Up to (eV) | ε₁(0) so far | Electrons' worth of strength |
| --- | --- | --- |
| 3 | 1.001 | 0.01 |
| 4 | 1.140 | 1.77 |
| 5 | 1.340 | 5.53 |
| 6 | 1.655 | 14.85 |
| 7 | 2.040 | 29.91 |
| 8 | 2.280 | 42.42 |
| 9 | 2.470 | 55.39 |
| 10 | 2.658 | 71.27 |
| 12 | 2.940 | 103.10 |
| 14 | 3.171 | 139.75 |
| 16 | 3.345 | 176.03 |
| 18 | 3.442 | 202.30 |
| 20 | 3.503 | 222.97 |
| 22 | 3.559 | 245.93 |
| 24 | 3.594 | 263.42 |
| 26 | 3.612 | 273.78 |
| 28 | 3.622 | 280.70 |
| 30 | 3.627 | 284.25 |
| all | 3.631 | 294.90 |

A complete set of bands would give about the cell's 470 electrons, so 175 are missing, all in transitions above 23.59 eV. One electron's strength at the energy ΔE adds (4π e² ħ²/mV)/ΔE² = 1.07 eV²/ΔE² to the static permittivity. So the permittivity here is too low, by at most 175 × 1.07/23.59² = 0.34, and by less as far as those transitions lie higher.

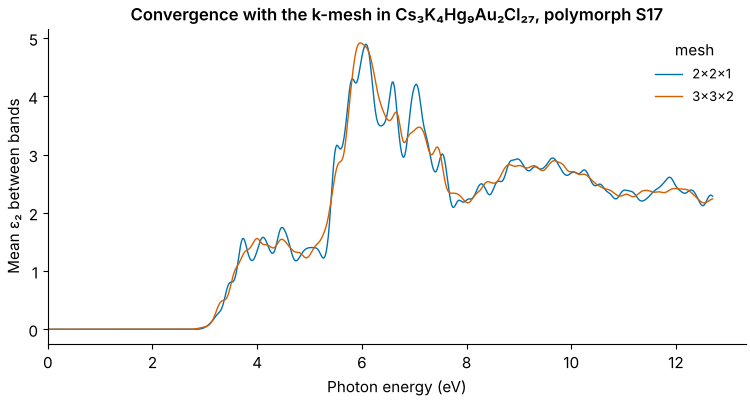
The mean ε₂ of transitions between bands on each k-mesh, as calculated, with no shift and no further smoothing.

#### The gap

The band edges were sought on the finer mesh and in a further run at the held density, at Γ and at the band edges' own points. These are VASP's levels in eV round the gap, where the edges and the least direct gap lie.

```
 k-point     5 :       0.5000    0.5000    0.2500
  band No.  band energies     occupation
    234       0.6406      2.00000
    235       0.7070      2.00000
    236       3.9222      0.00000
    237       3.9682      0.00000
 k-point     3 :       0.0000    0.0000    0.0000
  band No.  band energies     occupation
    234       0.6644      2.00000
    235       0.6920      2.00000
    236       3.3979      0.00000
    237       3.8784      0.00000
```

So r²SCAN+rVV10 has the valence top at (0.5, 0.5, 0.25) and the conduction bottom at Γ, and its gap is 3.3979 − 0.7070 = 2.691 eV. The least direct gap is 2.706 eV, at Γ.

A semilocal functional tends to make gaps too narrow, so the levels were calculated again in the hybrid HSE06. A gap needs fewer k-points than a spectrum does. It was run at 500 eV on a 2×2×1 mesh, with the band edges' own points added at no weight where the mesh lacks them. r²SCAN was run first with the same settings and no rVV10, to give the starting orbitals and a gap to compare with.

```
 k-point     2 :       0.5000    0.0000    0.0000
  band No.  band energies     occupation
    234       0.6635      2.00000
    235       0.7115      2.00000
    236       3.9295      0.00000
    237       3.9336      0.00000
 k-point     1 :       0.0000    0.0000    0.0000
  band No.  band energies     occupation
    234       0.6776      2.00000
    235       0.7053      2.00000
    236       3.4373      0.00000
    237       3.9057      0.00000
```

Its gap is 3.4373 − 0.7115 = 2.726 eV, and its least direct gap among these few points 2.732 eV. The hybrid then took these settings and cycles.

```
ENCUT = 500
NBANDS = 252
GGA = PE
LHFCALC = True
HFSCREEN = 0.20787
PRECFOCK = Fast
```

```
       N       E                     dE             d eps       ncg     rms          rms(c)
DAV:   1    -0.147414583071E+03   -0.14741E+03   -0.52082E+00  3462   0.111E+01    0.220E+01
DAV:   2    -0.147494494126E+03   -0.79911E-01   -0.58544E-01  4458   0.304E+00    0.190E+01
DAV:   3    -0.147490543348E+03    0.39508E-02   -0.45848E-02  4158   0.892E-01    0.148E+01
DAV:   4    -0.147486312474E+03    0.42309E-02   -0.83491E-03  2742   0.404E-01    0.112E+01
DAV:   5    -0.147484885118E+03    0.14274E-02   -0.31374E-03  1698   0.289E-01    0.851E+00
DAV:   6    -0.147484552728E+03    0.33239E-03   -0.39281E-03  2016   0.310E-01    0.663E+00
DAV:   7    -0.147484549894E+03    0.28339E-05   -0.16347E-03  1554   0.268E-01
   1 F= -.14748455E+03 E0= -.14748455E+03  d E =-.803037E-37
```

These are its levels at every point that was run.

```
 k-point     1 :       0.0000    0.0000    0.0000
  band No.  band energies     occupation
    234       0.1374      2.00000
    235       0.1891      2.00000
    236       3.7744      0.00000
    237       4.2647      0.00000
 k-point     2 :       0.5000    0.0000    0.0000
  band No.  band energies     occupation
    234       0.0692      2.00000
    235       0.2463      2.00000
    236       4.2902      0.00000
    237       4.3003      0.00000
 k-point     3 :       0.0000    0.5000    0.0000
  band No.  band energies     occupation
    234       0.1901      2.00000
    235       0.2167      2.00000
    236       4.2116      0.00000
    237       4.3385      0.00000
 k-point     4 :       0.5000    0.5000    0.0000
  band No.  band energies     occupation
    234       0.1906      2.00000
    235       0.2186      2.00000
    236       4.3037      0.00000
    237       4.3593      0.00000
 k-point     5 :       0.0000    0.3333    0.5000
  band No.  band energies     occupation
    234       0.1137      2.00000
    235       0.2394      2.00000
    236       4.0766      0.00000
    237       4.2352      0.00000
```

The valence top lies at (0.5, 0, 0) and the conduction bottom at Γ, so the gap is 3.7744 − 0.2463 = 3.528 eV. Among these points the least direct gap is 3.585 eV, at Γ. At the same settings the hybrid thus changes the gap by +0.802 eV. Those settings, with no rVV10, a lower cutoff and fewer points, take the gap from r²SCAN+rVV10's 2.691 to 2.726 eV, which no error bar here covers. Against the gap of the spectrum's own bands, HSE06's lies 3.5281 − 2.6909 = 0.8372 eV higher. Moving all their empty levels up by that puts their least direct gap at 2.706 + 0.837 = 3.54 eV.

For an error bar both were run again on a 1×1×1 mesh. First r²SCAN, then HSE06:

```
 k-point     2 :       0.0000    0.3333    0.5000
  band No.  band energies     occupation
    234       0.6054      2.00000
    235       0.7163      2.00000
    236       3.7174      0.00000
    237       3.8842      0.00000
 k-point     1 :       0.0000    0.0000    0.0000
  band No.  band energies     occupation
    234       0.6839      2.00000
    235       0.7142      2.00000
    236       3.4400      0.00000
    237       3.9091      0.00000
```

```
 k-point     2 :       0.0000    0.3333    0.5000
  band No.  band energies     occupation
    234       0.1101      2.00000
    235       0.2342      2.00000
    236       4.0857      0.00000
    237       4.2484      0.00000
 k-point     1 :       0.0000    0.0000    0.0000
  band No.  band energies     occupation
    234       0.1314      2.00000
    235       0.1802      2.00000
    236       3.7884      0.00000
    237       4.2792      0.00000
```

Here the gaps are 3.4400 − 0.7163 = 2.724 eV and 3.7884 − 0.2342 = 3.554 eV, so the hybrid's change is +0.830 eV. HSE06's gaps on the two meshes differ by |3.5281 − 3.5542| = 0.0261 eV.

Heavy atoms' orbitals make up part of the band edges, so r²SCAN was also run with spinors and spin–orbit coupling, self-consistently on a 2×2×1 mesh with the band edges' own points added. Without the coupling it gave edges that are already printed above. These are the edges with it, where each level holds one electron.

```
 k-point     2 :       0.5000    0.0000    0.0000
  band No.  band energies     occupation
    467       0.8018      1.00000
    468       0.8018      1.00000
    469       0.8490      1.00000
    470       0.8490      1.00000
    471       3.9295      0.00000
    472       3.9295      0.00000
    473       3.9317      0.00000
    474       3.9317      0.00000
 k-point     1 :       0.0000    0.0000    0.0000
  band No.  band energies     occupation
    467       0.8165      1.00000
    468       0.8165      1.00000
    469       0.8467      1.00000
    470       0.8467      1.00000
    471       3.4417      0.00000
    472       3.4417      0.00000
    473       3.9056      0.00000
    474       3.9056      0.00000
```

The gap goes from 3.4373 − 0.7115 = 2.726 eV to 3.4417 − 0.8490 = 2.593 eV, a change of -0.133 eV. Added to HSE06's gap, that gives 3.39 eV. The spectrum below leaves the coupling out.

#### Which transitions are allowed

A transition's oscillator strength along an axis is f = ΔE |r|² / (ħ²/2m), with r the dipole between its two states, read from VASP's file WAVEDER. It is added up over degenerate levels, for one spin. ħ²/2m is 3.810 eV Å². Here and below, physical constants are CODATA's. V1 is the highest filled band and C1 the lowest empty one. Here a transition counts as allowed if f reaches 0.05 along some axis, as forbidden if it stays under 0.001, and as weak in between. These are the lowest at the points of the further run, among those from at most the 11 highest filled bands to at most the 7 lowest empty ones, with r²SCAN+rVV10's own energies.

At (-0.167, 0.167, 0.25):

| ΔE (eV) | From | To | r² along x, y, z (Å²) | f along x | f along y | f along z | Kind |
| --- | --- | --- | --- | --- | --- | --- | --- |
| 2.875 | V1 (Cl p 51% and Au d 37%) | C1 (Hg s 36%, Cl p 31%, Hg d 14% and Cl s 11%) | 0.0003, 0.0018, 0.0000 | 0.0002 | 0.0014 | 0.0000 | weak |
| 2.888 | V2 (Cl p 46%, Au d 29% and Hg d 18%) | C1 (Hg s 36%, Cl p 31%, Hg d 14% and Cl s 11%) | 0.0022, 0.0028, 0.0063 | 0.0016 | 0.0021 | 0.0048 | weak |
| 2.922 | V3 (Cl p 46% and Au d 45%) | C1 (Hg s 36%, Cl p 31%, Hg d 14% and Cl s 11%) | 0.0014, 0.0013, 0.0002 | 0.0010 | 0.0010 | 0.0001 | weak |
| 2.943 | V4 (Cl p 48%, Au d 37% and Hg d 11%) | C1 (Hg s 36%, Cl p 31%, Hg d 14% and Cl s 11%) | 0.0022, 0.0002, 0.0024 | 0.0017 | 0.0002 | 0.0019 | weak |
| 2.979 | V5 (Cl p 45% and Au d 44%) | C1 (Hg s 36%, Cl p 31%, Hg d 14% and Cl s 11%) | 0.0006, 0.0004, 0.0005 | 0.0005 | 0.0003 | 0.0004 | forbidden |
| 3.043 | V6 (Cl p 45% and Au d 41%) | C1 (Hg s 36%, Cl p 31%, Hg d 14% and Cl s 11%) | 0.0013, 0.0002, 0.0078 | 0.0010 | 0.0002 | 0.0062 | weak |
| 3.198 | V7 (Cl p 65% and Hg d 21%) | C1 (Hg s 36%, Cl p 31%, Hg d 14% and Cl s 11%) | 0.0054, 0.0452, 0.0265 | 0.0046 | 0.0379 | 0.0222 | weak |
| 3.225 | V8 (Cl p 70% and Hg d 19%) | C1 (Hg s 36%, Cl p 31%, Hg d 14% and Cl s 11%) | 0.0001, 0.0571, 0.0003 | 0.0001 | 0.0483 | 0.0002 | weak |
| 3.308 | V1 (Cl p 51% and Au d 37%) | C2 (Cl p 38%, Hg s 35% and Hg d 13%) | 0.0001, 0.0046, 0.0035 | 0.0001 | 0.0040 | 0.0030 | weak |
| 3.312 | V9 (Cl p 66%, Hg d 17% and Au d 11%) | C1 (Hg s 36%, Cl p 31%, Hg d 14% and Cl s 11%) | 0.0486, 0.0717, 0.0857 | 0.0423 | 0.0624 | 0.0745 | allowed |
| 3.322 | V2 (Cl p 46%, Au d 29% and Hg d 18%) | C2 (Cl p 38%, Hg s 35% and Hg d 13%) | 0.0011, 0.0165, 0.0391 | 0.0009 | 0.0144 | 0.0341 | weak |
| 3.340 | V10 (Cl p 56%, Au d 19% and Hg d 15%) | C1 (Hg s 36%, Cl p 31%, Hg d 14% and Cl s 11%) | 0.0490, 0.0455, 0.0650 | 0.0429 | 0.0399 | 0.0569 | allowed |

At (0, 0.333, 0.5):

| ΔE (eV) | From | To | r² along x, y, z (Å²) | f along x | f along y | f along z | Kind |
| --- | --- | --- | --- | --- | --- | --- | --- |
| 2.982 | V1 (Cl p 58%, Hg d 23% and Au d 11%) | C1 (Hg s 39%, Cl p 31% and Hg d 13%) | 0.0156, 0.0189, 0.0358 | 0.0122 | 0.0148 | 0.0280 | weak |
| 3.098 | V2 (Cl p 45% and Au d 44%) | C1 (Hg s 39%, Cl p 31% and Hg d 13%) | 0.0091, 0.0024, 0.0002 | 0.0074 | 0.0020 | 0.0002 | weak |
| 3.119 | V3 (Cl p 48%, Au d 30% and Hg d 16%) | C1 (Hg s 39%, Cl p 31% and Hg d 13%) | 0.0031, 0.0001, 0.0020 | 0.0025 | 0.0001 | 0.0016 | weak |
| 3.145 | V4 (Cl p 47% and Au d 44%) | C1 (Hg s 39%, Cl p 31% and Hg d 13%) | 0.0198, 0.0224, 0.0007 | 0.0163 | 0.0185 | 0.0006 | weak |
| 3.148 | V5 (Au d 45% and Cl p 44%) | C1 (Hg s 39%, Cl p 31% and Hg d 13%) | 0.0032, 0.0256, 0.0036 | 0.0026 | 0.0212 | 0.0030 | weak |
| 3.153 | V1 (Cl p 58%, Hg d 23% and Au d 11%) | C2 (Cl p 37%, Hg s 35% and Hg d 13%) | 0.0046, 0.0071, 0.0054 | 0.0038 | 0.0059 | 0.0045 | weak |
| 3.205 | V6 (Cl p 47% and Au d 42%) | C1 (Hg s 39%, Cl p 31% and Hg d 13%) | 0.0000, 0.0067, 0.0301 | 0.0000 | 0.0056 | 0.0253 | weak |
| 3.234 | V7 (Cl p 52%, Au d 34% and Hg d 10%) | C1 (Hg s 39%, Cl p 31% and Hg d 13%) | 0.0080, 0.0070, 0.0096 | 0.0067 | 0.0060 | 0.0082 | weak |
| 3.269 | V2 (Cl p 45% and Au d 44%) | C2 (Cl p 37%, Hg s 35% and Hg d 13%) | 0.0008, 0.0015, 0.0714 | 0.0007 | 0.0013 | 0.0612 | allowed |
| 3.290 | V3 (Cl p 48%, Au d 30% and Hg d 16%) | C2 (Cl p 37%, Hg s 35% and Hg d 13%) | 0.0101, 0.0072, 0.0351 | 0.0088 | 0.0062 | 0.0303 | weak |
| 3.316 | V4 (Cl p 47% and Au d 44%) | C2 (Cl p 37%, Hg s 35% and Hg d 13%) | 0.0285, 0.0071, 0.0052 | 0.0248 | 0.0062 | 0.0045 | weak |
| 3.318 | V5 (Au d 45% and Cl p 44%) | C2 (Cl p 37%, Hg s 35% and Hg d 13%) | 0.0135, 0.0022, 0.0017 | 0.0117 | 0.0019 | 0.0015 | weak |

At Γ:

| ΔE (eV) | From | To | r² along x, y, z (Å²) | f along x | f along y | f along z | Kind |
| --- | --- | --- | --- | --- | --- | --- | --- |
| 2.706 | V1 (Cl p 51% and Au d 37%) | C1 (Hg s 35%, Cl p 28%, Hg d 15% and Cl s 12%) | 0.0000, 0.0000, 0.0000 | 0.0000 | 0.0000 | 0.0000 | forbidden |
| 2.733 | V2 (Cl p 49%, Au d 33% and Hg d 14%) | C1 (Hg s 35%, Cl p 28%, Hg d 15% and Cl s 12%) | 0.0052, 0.0173, 0.0000 | 0.0038 | 0.0124 | 0.0000 | weak |
| 2.808 | V3 (Au d 49% and Cl p 45%) | C1 (Hg s 35%, Cl p 28%, Hg d 15% and Cl s 12%) | 0.0001, 0.0001, 0.0000 | 0.0000 | 0.0001 | 0.0000 | forbidden |
| 2.811 | V4 (Cl p 45%, Au d 38% and Hg d 12%) | C1 (Hg s 35%, Cl p 28%, Hg d 15% and Cl s 12%) | 0.0020, 0.0059, 0.0001 | 0.0015 | 0.0044 | 0.0000 | weak |
| 2.875 | V5 (Au d 48% and Cl p 47%) | C1 (Hg s 35%, Cl p 28%, Hg d 15% and Cl s 12%) | 0.0014, 0.0013, 0.0116 | 0.0010 | 0.0010 | 0.0088 | weak |
| 2.941 | V6 (Cl p 42%, Au d 30% and Hg d 20%) | C1 (Hg s 35%, Cl p 28%, Hg d 15% and Cl s 12%) | 0.0000, 0.0000, 0.0000 | 0.0000 | 0.0000 | 0.0000 | forbidden |
| 3.048 | V7 (Cl p 65% and Hg d 22%) | C1 (Hg s 35%, Cl p 28%, Hg d 15% and Cl s 12%) | 0.0324, 0.0624, 0.0017 | 0.0259 | 0.0499 | 0.0013 | weak |
| 3.147 | V8 (Cl p 65%, Hg d 19% and Au d 10%) | C1 (Hg s 35%, Cl p 28%, Hg d 15% and Cl s 12%) | 0.0000, 0.0000, 0.0000 | 0.0000 | 0.0000 | 0.0000 | forbidden |
| 3.186 | V1 (Cl p 51% and Au d 37%) | C2 (Cl p 39%, Hg s 35% and Hg d 14%) | 0.0000, 0.0000, 0.0000 | 0.0000 | 0.0000 | 0.0000 | forbidden |
| 3.214 | V2 (Cl p 49%, Au d 33% and Hg d 14%) | C2 (Cl p 39%, Hg s 35% and Hg d 14%) | 0.0015, 0.0001, 0.0215 | 0.0013 | 0.0001 | 0.0181 | weak |
| 3.216 | V9 (Cl p 69% and Hg d 18%) | C1 (Hg s 35%, Cl p 28%, Hg d 15% and Cl s 12%) | 0.0399, 0.0350, 0.1334 | 0.0337 | 0.0296 | 0.1126 | allowed |
| 3.219 | V10 (Cl p 58%, Au d 18% and Hg d 14%) | C1 (Hg s 35%, Cl p 28%, Hg d 15% and Cl s 12%) | 0.0013, 0.0010, 0.0039 | 0.0011 | 0.0009 | 0.0033 | weak |

The lowest transition, at Γ, goes from Cl p 51% and Au d 37% to Hg s 35%, Cl p 28%, Hg d 15% and Cl s 12%. It is forbidden. The lowest allowed one at the points listed lies 0.510 eV higher, at Γ.

#### The spectrum

These are rows of VASP's imaginary part, every 0.1 eV and then every 0.5, on the 3×3×2 mesh, from just under the gap, before any shift.

```
  frequency dependent IMAGINARY DIELECTRIC FUNCTION (independent particle, no local field effects) density-density
     E(ev)      X         Y         Z
    2.500000    0.000000    0.000000    0.000000
    2.600000    0.000000    0.000001    0.000002
    2.700000    0.000063    0.000134    0.000323
    2.800000    0.001759    0.003523    0.007406
    2.900000    0.011802    0.024304    0.027994
    3.000000    0.025710    0.047851    0.048445
    3.100000    0.063616    0.085286    0.119573
    3.200000    0.220199    0.275064    0.304838
    3.300000    0.423682    0.481610    0.513742
    3.400000    0.515370    0.487739    0.527761
    3.500000    0.712599    0.916118    0.704829
    3.600000    0.987494    1.260728    0.954777
    3.700000    1.167368    1.263765    1.271330
    3.800000    1.248414    1.416777    1.383740
    3.900000    1.398962    1.522071    1.403826
    4.000000    1.650980    1.502063    1.500201
    4.100000    1.383986    1.484225    1.499929
    4.200000    1.353609    1.546461    1.440604
    4.300000    1.600568    1.234001    1.359330
    4.400000    1.983318    1.109366    1.390758
    4.500000    2.101444    1.141774    1.378653
    4.600000    1.860660    1.113138    1.331774
    4.700000    1.693764    0.990628    1.331090
    4.800000    1.563797    1.049094    1.350382
    4.900000    1.434191    1.062115    1.241040
    5.000000    1.484827    1.061595    1.239362
    5.100000    1.781048    1.174485    1.317053
    5.200000    2.072981    1.068669    1.443688
    5.300000    2.462490    1.035760    1.627690
    5.400000    3.332842    1.173771    1.971898
    5.500000    4.244401    1.252926    2.598432
    5.600000    4.405153    1.530647    2.671461
    5.700000    4.947560    1.986178    3.000780
    5.800000    6.251959    2.533476    3.808465
    5.900000    6.935028    3.182829    4.222948
    6.000000    7.237040    3.432440    4.145077
    6.100000    7.003875    3.594226    3.942002
    6.200000    6.225426    3.429659    3.934538
    6.300000    5.576622    2.937609    3.782885
    6.400000    4.943679    2.750864    3.555199
    6.500000    4.578827    2.767053    3.425490
    6.600000    4.670509    2.818260    3.495163
    6.700000    4.657095    2.792429    3.432000
    6.800000    3.801613    2.859087    2.971686
    6.900000    3.563153    3.464082    2.992358
    7.000000    3.734932    3.665790    2.897781
    7.100000    3.848870    3.740767    2.767531
    7.200000    3.714820    3.650092    2.602154
    7.300000    3.363093    3.157694    2.516856
    7.400000    3.523832    2.925219    2.823329
    7.500000    3.531445    2.757778    2.704484
    7.600000    2.766264    2.292398    2.427598
    7.700000    2.456261    2.218028    2.334906
    7.800000    2.442020    2.325980    2.219092
    7.900000    2.332066    2.335683    2.127957
    8.000000    2.216727    2.283771    2.035969
    8.100000    2.297757    2.367377    2.024329
    8.200000    2.454657    2.517228    2.054159
    8.300000    2.418230    2.793691    2.122478
    8.400000    2.463820    2.900028    2.232100
    8.500000    2.571092    2.785361    2.169970
    8.600000    2.704742    2.744946    2.209023
    8.700000    2.887412    2.849872    2.440037
    8.800000    2.882554    2.983858    2.628180
    8.900000    2.724639    2.933570    2.759223
    9.000000    2.799873    2.814422    2.829679
    9.100000    2.744597    2.810202    2.779554
    9.200000    2.745219    2.816677    2.787079
    9.300000    2.757773    2.943682    2.733032
    9.400000    2.587207    2.928798    2.693873
    9.500000    2.660099    2.799486    2.772109
    9.600000    2.808644    2.814646    2.956038
    9.700000    2.800395    2.913228    2.967330
    9.800000    2.696982    2.987273    2.883298
    9.900000    2.594229    2.875060    2.809822
   10.000000    2.526624    2.684558    2.893941
   10.100000    2.550776    2.602777    2.908662
   10.200000    2.536378    2.481129    2.961947
   10.300000    2.467146    2.470622    2.983929
   10.400000    2.415096    2.457225    2.810158
   10.500000    2.409842    2.404982    2.658379
   10.600000    2.380812    2.313634    2.575451
   10.700000    2.372706    2.311181    2.501238
   10.800000    2.340015    2.286469    2.444329
   10.900000    2.276141    2.168686    2.431600
   11.000000    2.269655    2.136955    2.492449
   11.100000    2.243068    2.203171    2.475446
   11.200000    2.262179    2.172706    2.408313
   11.300000    2.260500    2.251478    2.522287
   11.400000    2.211599    2.360700    2.574079
   11.500000    2.190145    2.334172    2.597347
   11.600000    2.177651    2.241457    2.632826
   11.700000    2.191721    2.317634    2.575724
   11.800000    2.160674    2.373753    2.530140
   11.900000    2.154020    2.408701    2.631039
   12.000000    2.226327    2.376525    2.635295
   12.100000    2.311521    2.373457    2.531811
   12.200000    2.358281    2.376633    2.484467
   12.300000    2.326765    2.273584    2.427741
   12.400000    2.250504    2.228217    2.299225
   12.500000    2.134257    2.200648    2.205406
   12.600000    2.008091    2.295102    2.257060
   12.700000    2.054010    2.419819    2.257888
   13.000000    2.128517    2.416902    2.352507
   13.500000    2.125326    2.691075    2.290549
   14.000000    2.195317    2.868797    2.410289
   14.500000    2.316250    2.414256    2.262790
   15.000000    2.045668    1.990238    2.092206
   15.500000    1.779916    1.798989    1.885715
   16.000000    1.524115    1.557654    1.616479
   16.500000    1.361547    1.396828    1.369681
   17.000000    1.220998    1.296698    1.280959
   17.500000    1.217060    1.236619    1.166949
   18.000000    1.055379    1.091519    1.059908
   18.500000    0.983322    0.965661    0.954812
   19.000000    0.844257    0.905531    0.915548
   19.500000    0.800424    0.876354    0.883677
   20.000000    0.761301    0.841260    0.857552
   20.500000    0.799700    0.858541    0.874841
   21.000000    0.941117    0.991182    1.010574
   21.500000    0.958259    1.005434    1.055741
   22.000000    0.858924    0.896980    0.891062
   22.500000    0.648755    0.701667    0.732439
   23.000000    0.586441    0.657145    0.651680
   23.500000    0.503978    0.624540    0.569710
```

Every transition under 30 eV was moved up by the 0.837 eV that brings the gap to HSE06's, with its dipole kept, and ε₁ was found again. That takes the mean static permittivity from 3.63 to 3.38, with principal values from 3.10 to 3.80.

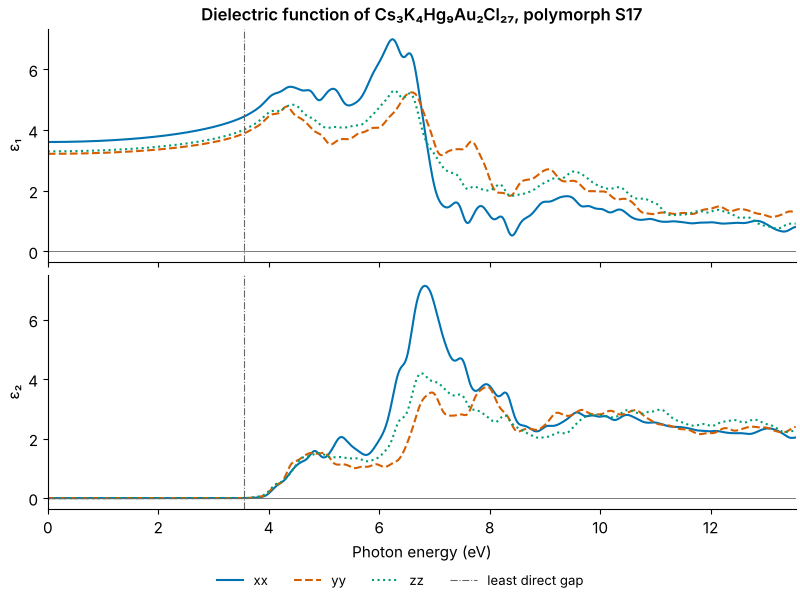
The real (top) and imaginary (bottom) diagonal parts of the dielectric tensor from independent transitions in r²SCAN+rVV10, moved up by 0.84 eV to HSE06's gap, smoothed by 0.05 eV.

The table gives the tensor that results, in the axes above, each value as a mean over 0.02 eV. The complex index is n + ik = √ε, the absorption coefficient is α = 4πk/λ, and the reflectance face on is |(√ε − 1)/(√ε + 1)|². In the table n, k and α are those of the mean of the tensor's diagonal, and R is the mean over its three principal polarisations.

| Energy (eV) | ε₁ xx | ε₁ yy | ε₁ zz | ε₁ xy | ε₁ xz | ε₁ yz | ε₂ xx | ε₂ yy | ε₂ zz | ε₂ xy | ε₂ xz | ε₂ yz | n | k | α (1/µm) | R (%) |
| --- | --- | --- | --- | --- | --- | --- | --- | --- | --- | --- | --- | --- | --- | --- | --- | --- |
| 0.0 | 3.61 | 3.22 | 3.30 | 0.15 | 0.23 | 0.16 | 0.00 | 0.00 | 0.00 | 0.00 | 0.00 | 0.00 | 1.837 | 0.000 | 0.00 | 8.7 |
| 0.5 | 3.62 | 3.23 | 3.31 | 0.15 | 0.23 | 0.16 | 0.00 | 0.00 | 0.00 | 0.00 | 0.00 | 0.00 | 1.840 | 0.000 | 0.00 | 8.7 |
| 1.0 | 3.65 | 3.25 | 3.34 | 0.15 | 0.24 | 0.16 | 0.00 | 0.00 | 0.00 | 0.00 | 0.00 | 0.00 | 1.847 | 0.000 | 0.00 | 8.8 |
| 1.5 | 3.71 | 3.30 | 3.38 | 0.15 | 0.24 | 0.17 | 0.00 | 0.00 | 0.00 | 0.00 | 0.00 | 0.00 | 1.861 | 0.000 | 0.00 | 9.0 |
| 2.0 | 3.79 | 3.36 | 3.45 | 0.16 | 0.25 | 0.18 | 0.00 | 0.00 | 0.00 | 0.00 | 0.00 | 0.00 | 1.881 | 0.000 | 0.00 | 9.3 |
| 2.5 | 3.92 | 3.46 | 3.56 | 0.17 | 0.26 | 0.20 | 0.00 | 0.00 | 0.00 | 0.00 | 0.00 | 0.00 | 1.909 | 0.000 | 0.00 | 9.7 |
| 2.6 | 3.95 | 3.48 | 3.58 | 0.17 | 0.26 | 0.20 | 0.00 | 0.00 | 0.00 | 0.00 | 0.00 | 0.00 | 1.917 | 0.000 | 0.00 | 9.8 |
| 2.7 | 3.99 | 3.51 | 3.61 | 0.17 | 0.26 | 0.21 | 0.00 | 0.00 | 0.00 | 0.00 | 0.00 | 0.00 | 1.924 | 0.000 | 0.00 | 10.0 |
| 2.8 | 4.02 | 3.54 | 3.64 | 0.17 | 0.27 | 0.21 | 0.00 | 0.00 | 0.00 | 0.00 | 0.00 | 0.00 | 1.933 | 0.000 | 0.00 | 10.1 |
| 2.9 | 4.06 | 3.57 | 3.68 | 0.17 | 0.27 | 0.22 | 0.00 | 0.00 | 0.00 | 0.00 | 0.00 | 0.00 | 1.942 | 0.000 | 0.00 | 10.2 |
| 3.0 | 4.11 | 3.61 | 3.71 | 0.18 | 0.27 | 0.23 | 0.00 | 0.00 | 0.00 | 0.00 | 0.00 | 0.00 | 1.951 | 0.000 | 0.00 | 10.4 |
| 3.1 | 4.15 | 3.64 | 3.75 | 0.18 | 0.27 | 0.23 | 0.00 | 0.00 | 0.00 | 0.00 | 0.00 | 0.00 | 1.962 | 0.000 | 0.00 | 10.5 |
| 3.2 | 4.21 | 3.69 | 3.80 | 0.18 | 0.27 | 0.24 | 0.00 | 0.00 | 0.00 | 0.00 | 0.00 | 0.00 | 1.974 | 0.000 | 0.00 | 10.7 |
| 3.3 | 4.26 | 3.73 | 3.85 | 0.18 | 0.27 | 0.25 | 0.00 | 0.00 | 0.00 | 0.00 | 0.00 | 0.00 | 1.987 | 0.000 | 0.00 | 10.9 |
| 3.4 | 4.33 | 3.79 | 3.91 | 0.18 | 0.27 | 0.26 | 0.00 | 0.00 | 0.00 | 0.00 | 0.00 | 0.00 | 2.002 | 0.000 | 0.00 | 11.1 |
| 3.5 | 4.40 | 3.85 | 3.97 | 0.19 | 0.27 | 0.28 | 0.00 | 0.00 | 0.00 | 0.00 | 0.00 | 0.00 | 2.019 | 0.000 | 0.00 | 11.3 |
| 3.6 | 4.49 | 3.93 | 4.06 | 0.18 | 0.27 | 0.29 | 0.00 | 0.00 | 0.00 | 0.00 | 0.00 | 0.00 | 2.039 | 0.000 | 0.01 | 11.6 |
| 3.7 | 4.59 | 4.03 | 4.15 | 0.18 | 0.26 | 0.32 | 0.01 | 0.02 | 0.02 | -0.01 | 0.00 | 0.00 | 2.063 | 0.003 | 0.13 | 12.0 |
| 3.8 | 4.71 | 4.13 | 4.26 | 0.19 | 0.25 | 0.34 | 0.02 | 0.04 | 0.04 | -0.02 | 0.00 | 0.00 | 2.090 | 0.008 | 0.31 | 12.4 |
| 3.9 | 4.87 | 4.27 | 4.42 | 0.21 | 0.21 | 0.39 | 0.04 | 0.06 | 0.09 | -0.01 | 0.01 | 0.01 | 2.126 | 0.015 | 0.58 | 12.9 |
| 4.0 | 5.08 | 4.47 | 4.59 | 0.20 | 0.13 | 0.43 | 0.15 | 0.18 | 0.22 | -0.01 | -0.05 | 0.08 | 2.172 | 0.042 | 1.71 | 13.6 |
| 4.1 | 5.21 | 4.54 | 4.65 | 0.22 | 0.15 | 0.39 | 0.35 | 0.43 | 0.45 | -0.01 | -0.17 | 0.12 | 2.193 | 0.094 | 3.89 | 14.0 |
| 4.2 | 5.24 | 4.55 | 4.62 | 0.21 | 0.19 | 0.39 | 0.49 | 0.48 | 0.52 | 0.01 | -0.22 | 0.08 | 2.195 | 0.114 | 4.84 | 14.1 |
| 4.3 | 5.38 | 4.82 | 4.76 | 0.19 | 0.19 | 0.49 | 0.62 | 0.70 | 0.62 | 0.00 | -0.29 | 0.10 | 2.238 | 0.144 | 6.28 | 14.8 |
| 4.4 | 5.45 | 4.68 | 4.83 | 0.18 | 0.25 | 0.53 | 0.90 | 1.19 | 0.86 | 0.02 | -0.43 | 0.20 | 2.244 | 0.219 | 9.77 | 15.1 |
| 4.5 | 5.39 | 4.44 | 4.84 | 0.09 | 0.41 | 0.51 | 1.10 | 1.23 | 1.14 | -0.06 | -0.52 | 0.27 | 2.226 | 0.259 | 11.83 | 15.0 |
| 4.6 | 5.30 | 4.37 | 4.62 | 0.20 | 0.60 | 0.54 | 1.24 | 1.37 | 1.38 | -0.18 | -0.53 | 0.38 | 2.203 | 0.302 | 14.06 | 15.0 |
| 4.7 | 5.33 | 4.21 | 4.45 | 0.24 | 0.73 | 0.42 | 1.30 | 1.49 | 1.40 | -0.14 | -0.47 | 0.51 | 2.183 | 0.320 | 15.24 | 14.8 |
| 4.8 | 5.25 | 3.99 | 4.39 | 0.29 | 0.86 | 0.32 | 1.62 | 1.53 | 1.46 | -0.23 | -0.47 | 0.52 | 2.161 | 0.356 | 17.32 | 14.8 |
| 4.9 | 4.91 | 3.90 | 4.23 | 0.45 | 1.04 | 0.18 | 1.51 | 1.47 | 1.53 | -0.21 | -0.34 | 0.56 | 2.115 | 0.355 | 17.65 | 14.2 |
| 5.0 | 5.12 | 3.76 | 4.09 | 0.52 | 1.10 | 0.02 | 1.32 | 1.56 | 1.48 | -0.09 | -0.22 | 0.45 | 2.107 | 0.345 | 17.47 | 13.9 |
| 5.1 | 5.34 | 3.49 | 4.07 | 0.49 | 1.21 | 0.04 | 1.50 | 1.37 | 1.36 | 0.00 | -0.06 | 0.25 | 2.100 | 0.336 | 17.36 | 13.5 |
| 5.2 | 5.39 | 3.60 | 4.11 | 0.45 | 1.18 | 0.18 | 1.82 | 1.11 | 1.38 | 0.02 | 0.17 | 0.21 | 2.118 | 0.339 | 17.88 | 13.6 |
| 5.3 | 5.09 | 3.71 | 4.08 | 0.46 | 1.06 | 0.20 | 2.11 | 1.13 | 1.39 | 0.03 | 0.23 | 0.23 | 2.105 | 0.367 | 19.72 | 13.6 |
| 5.4 | 4.80 | 3.70 | 4.09 | 0.41 | 1.04 | 0.28 | 1.95 | 1.14 | 1.34 | 0.08 | 0.28 | 0.21 | 2.079 | 0.355 | 19.43 | 13.2 |
| 5.5 | 4.82 | 3.71 | 4.13 | 0.31 | 0.90 | 0.37 | 1.75 | 1.03 | 1.33 | -0.03 | 0.32 | 0.31 | 2.081 | 0.329 | 18.34 | 13.1 |
| 5.6 | 4.93 | 3.89 | 4.16 | 0.43 | 0.85 | 0.32 | 1.62 | 1.00 | 1.35 | -0.23 | 0.10 | 0.44 | 2.103 | 0.314 | 17.85 | 13.5 |
| 5.7 | 5.13 | 3.92 | 4.18 | 0.68 | 1.10 | 0.21 | 1.47 | 1.08 | 1.28 | -0.23 | -0.02 | 0.45 | 2.121 | 0.301 | 17.37 | 13.7 |
| 5.8 | 5.52 | 4.00 | 4.36 | 0.85 | 1.34 | 0.20 | 1.44 | 1.04 | 1.22 | -0.12 | 0.04 | 0.41 | 2.170 | 0.284 | 16.70 | 14.1 |
| 5.9 | 5.93 | 4.10 | 4.54 | 0.98 | 1.60 | 0.20 | 1.66 | 1.14 | 1.29 | 0.07 | 0.15 | 0.44 | 2.225 | 0.307 | 18.33 | 14.8 |
| 6.0 | 6.23 | 4.06 | 4.75 | 0.95 | 1.85 | 0.11 | 1.94 | 1.12 | 1.36 | 0.27 | 0.46 | 0.42 | 2.262 | 0.327 | 19.86 | 15.2 |
| 6.1 | 6.60 | 4.24 | 4.95 | 0.92 | 1.91 | 0.18 | 2.29 | 1.02 | 1.58 | 0.31 | 0.79 | 0.30 | 2.321 | 0.351 | 21.71 | 15.9 |
| 6.2 | 7.01 | 4.48 | 5.20 | 1.02 | 2.08 | 0.29 | 2.94 | 1.13 | 1.77 | 0.42 | 1.14 | 0.34 | 2.393 | 0.407 | 25.59 | 17.0 |
| 6.3 | 6.96 | 4.63 | 5.37 | 1.00 | 1.97 | 0.36 | 3.94 | 1.21 | 2.37 | 0.70 | 1.89 | 0.37 | 2.433 | 0.516 | 32.92 | 18.1 |
| 6.4 | 6.37 | 4.96 | 5.01 | 0.73 | 1.19 | 0.50 | 4.47 | 1.39 | 2.72 | 0.76 | 2.18 | 0.49 | 2.408 | 0.594 | 38.52 | 18.9 |
| 6.5 | 6.49 | 5.20 | 5.17 | 0.83 | 1.04 | 0.60 | 4.59 | 1.81 | 2.77 | 0.61 | 1.83 | 0.75 | 2.451 | 0.624 | 41.09 | 19.7 |
| 6.6 | 6.54 | 5.27 | 5.23 | 1.03 | 1.19 | 0.46 | 5.79 | 2.32 | 3.54 | 0.91 | 2.09 | 1.17 | 2.505 | 0.774 | 51.80 | 21.4 |
| 6.7 | 5.53 | 5.13 | 4.60 | 0.87 | 0.97 | -0.01 | 6.82 | 2.96 | 4.17 | 1.30 | 2.61 | 1.43 | 2.447 | 0.951 | 64.55 | 22.5 |
| 6.8 | 4.28 | 4.58 | 3.83 | 0.51 | 0.30 | -0.60 | 7.18 | 3.37 | 4.21 | 1.56 | 2.90 | 1.21 | 2.315 | 1.062 | 73.22 | 22.7 |
| 6.9 | 3.10 | 4.15 | 3.43 | 0.03 | -0.38 | -0.65 | 7.09 | 3.52 | 3.97 | 1.57 | 2.77 | 0.75 | 2.189 | 1.110 | 77.66 | 22.7 |
| 7.0 | 2.08 | 3.54 | 3.23 | -0.36 | -0.79 | -0.60 | 6.54 | 3.58 | 3.92 | 1.25 | 2.33 | 0.60 | 2.059 | 1.136 | 80.59 | 22.7 |
| 7.1 | 1.60 | 3.12 | 2.89 | -0.38 | -0.81 | -0.54 | 5.77 | 3.11 | 3.84 | 0.88 | 2.00 | 0.50 | 1.934 | 1.096 | 78.90 | 21.4 |
| 7.2 | 1.43 | 3.25 | 2.68 | -0.24 | -0.91 | -0.59 | 5.16 | 2.77 | 3.64 | 0.72 | 2.05 | 0.41 | 1.875 | 1.029 | 75.11 | 20.3 |
| 7.3 | 1.49 | 3.34 | 2.59 | -0.25 | -1.34 | -0.52 | 4.67 | 2.78 | 3.46 | 0.72 | 1.77 | 0.22 | 1.854 | 0.981 | 72.60 | 20.2 |
| 7.4 | 1.68 | 3.38 | 2.57 | -0.22 | -1.28 | -0.30 | 4.60 | 2.77 | 3.45 | 0.48 | 1.38 | 0.22 | 1.865 | 0.967 | 72.51 | 20.0 |
| 7.5 | 1.32 | 3.34 | 2.28 | 0.04 | -1.37 | -0.33 | 4.80 | 2.84 | 3.53 | 0.47 | 1.42 | 0.36 | 1.831 | 1.018 | 77.35 | 20.6 |
| 7.6 | 0.81 | 3.51 | 1.99 | 0.14 | -1.78 | -0.33 | 4.10 | 2.74 | 3.12 | 0.53 | 0.97 | 0.27 | 1.736 | 0.955 | 73.57 | 20.6 |
| 7.7 | 1.21 | 3.68 | 2.18 | 0.33 | -1.52 | -0.25 | 3.59 | 3.26 | 2.97 | 0.65 | 0.26 | 0.41 | 1.788 | 0.916 | 71.46 | 19.4 |
| 7.8 | 1.52 | 3.27 | 2.08 | 0.46 | -0.96 | -0.44 | 3.62 | 3.59 | 2.94 | 0.98 | 0.15 | 0.52 | 1.785 | 0.948 | 74.94 | 17.9 |
| 7.9 | 1.46 | 2.91 | 2.03 | 0.26 | -0.70 | -0.65 | 3.85 | 3.72 | 2.82 | 1.49 | 0.28 | 0.36 | 1.761 | 0.983 | 78.74 | 17.8 |
| 8.0 | 1.16 | 2.39 | 2.00 | -0.42 | -0.57 | -0.63 | 3.81 | 3.77 | 2.67 | 1.70 | 0.45 | 0.11 | 1.693 | 1.009 | 81.78 | 18.0 |
| 8.1 | 1.01 | 1.94 | 2.11 | -0.90 | -0.59 | -0.46 | 3.48 | 3.34 | 2.53 | 1.24 | 0.57 | 0.02 | 1.617 | 0.964 | 79.13 | 17.9 |
| 8.2 | 1.23 | 1.94 | 2.28 | -0.81 | -0.51 | -0.34 | 3.40 | 2.98 | 2.69 | 0.91 | 0.69 | 0.05 | 1.635 | 0.925 | 76.89 | 17.2 |
| 8.3 | 0.89 | 1.90 | 1.92 | -0.88 | -0.79 | -0.34 | 3.66 | 2.85 | 2.82 | 0.94 | 1.01 | 0.18 | 1.589 | 0.979 | 82.34 | 18.2 |
| 8.4 | 0.41 | 1.79 | 1.81 | -1.08 | -1.24 | -0.49 | 3.04 | 2.47 | 2.48 | 0.63 | 0.76 | 0.12 | 1.469 | 0.907 | 77.23 | 18.5 |
| 8.5 | 0.76 | 2.15 | 1.87 | -0.93 | -1.24 | -0.43 | 2.50 | 2.19 | 2.38 | 0.39 | 0.39 | -0.05 | 1.489 | 0.791 | 68.11 | 16.8 |
| 8.6 | 1.06 | 2.34 | 1.89 | -0.84 | -1.13 | -0.26 | 2.45 | 2.30 | 2.26 | 0.28 | 0.21 | -0.05 | 1.532 | 0.763 | 66.49 | 15.6 |
| 8.7 | 1.14 | 2.37 | 1.95 | -0.70 | -1.05 | -0.23 | 2.39 | 2.36 | 2.16 | 0.21 | 0.10 | 0.06 | 1.542 | 0.747 | 65.85 | 14.8 |
| 8.8 | 1.30 | 2.40 | 2.02 | -0.59 | -0.96 | -0.26 | 2.25 | 2.30 | 2.07 | 0.26 | 0.01 | 0.09 | 1.553 | 0.710 | 63.30 | 13.6 |
| 8.9 | 1.55 | 2.57 | 2.17 | -0.60 | -0.85 | -0.25 | 2.24 | 2.30 | 2.02 | 0.32 | -0.09 | 0.08 | 1.602 | 0.683 | 61.62 | 12.9 |
| 9.0 | 1.66 | 2.68 | 2.27 | -0.67 | -0.72 | -0.24 | 2.42 | 2.45 | 2.05 | 0.34 | -0.03 | 0.17 | 1.642 | 0.703 | 64.09 | 13.3 |
| 9.1 | 1.63 | 2.74 | 2.37 | -0.77 | -0.76 | -0.38 | 2.43 | 2.67 | 2.07 | 0.26 | -0.05 | 0.22 | 1.663 | 0.719 | 66.35 | 14.0 |
| 9.2 | 1.73 | 2.52 | 2.43 | -0.74 | -0.64 | -0.51 | 2.44 | 2.91 | 2.20 | 0.09 | -0.17 | 0.09 | 1.671 | 0.753 | 70.18 | 14.3 |
| 9.3 | 1.80 | 2.32 | 2.37 | -0.62 | -0.52 | -0.42 | 2.53 | 2.83 | 2.20 | 0.06 | -0.05 | -0.07 | 1.656 | 0.761 | 71.74 | 14.0 |
| 9.4 | 1.83 | 2.30 | 2.52 | -0.59 | -0.62 | -0.32 | 2.65 | 2.75 | 2.16 | 0.08 | -0.04 | -0.06 | 1.669 | 0.755 | 71.98 | 14.1 |
| 9.5 | 1.80 | 2.34 | 2.65 | -0.58 | -0.58 | -0.29 | 2.82 | 2.80 | 2.36 | 0.07 | -0.17 | 0.02 | 1.697 | 0.783 | 75.40 | 14.7 |
| 9.6 | 1.57 | 2.29 | 2.62 | -0.60 | -0.41 | -0.39 | 2.92 | 2.93 | 2.56 | 0.08 | -0.19 | 0.06 | 1.688 | 0.831 | 80.85 | 15.5 |
| 9.7 | 1.46 | 2.07 | 2.51 | -0.63 | -0.33 | -0.48 | 2.75 | 2.99 | 2.71 | 0.01 | -0.06 | -0.03 | 1.655 | 0.851 | 83.64 | 15.7 |
| 9.8 | 1.52 | 1.97 | 2.37 | -0.59 | -0.37 | -0.46 | 2.77 | 2.84 | 2.81 | -0.05 | 0.04 | -0.17 | 1.639 | 0.856 | 84.98 | 15.6 |
| 9.9 | 1.41 | 1.99 | 2.21 | -0.55 | -0.44 | -0.36 | 2.78 | 2.82 | 2.80 | -0.06 | 0.03 | -0.24 | 1.619 | 0.865 | 86.77 | 15.6 |
| 10.0 | 1.41 | 1.97 | 2.15 | -0.57 | -0.44 | -0.26 | 2.72 | 2.81 | 2.79 | -0.08 | -0.02 | -0.22 | 1.609 | 0.861 | 87.32 | 15.4 |
| 10.1 | 1.35 | 1.99 | 2.07 | -0.54 | -0.39 | -0.28 | 2.79 | 2.88 | 2.75 | -0.15 | -0.01 | -0.21 | 1.602 | 0.876 | 89.63 | 15.6 |
| 10.2 | 1.26 | 1.82 | 2.06 | -0.49 | -0.40 | -0.22 | 2.65 | 2.97 | 2.71 | -0.17 | 0.02 | -0.27 | 1.577 | 0.880 | 90.98 | 15.5 |
| 10.3 | 1.38 | 1.70 | 2.12 | -0.43 | -0.46 | -0.20 | 2.62 | 2.84 | 2.72 | -0.20 | 0.06 | -0.22 | 1.576 | 0.865 | 90.34 | 15.2 |
| 10.4 | 1.38 | 1.74 | 2.11 | -0.39 | -0.52 | -0.15 | 2.76 | 2.80 | 2.89 | -0.16 | -0.02 | -0.30 | 1.590 | 0.886 | 93.35 | 15.6 |
| 10.5 | 1.22 | 1.72 | 1.92 | -0.39 | -0.50 | -0.06 | 2.82 | 2.88 | 2.98 | -0.17 | -0.07 | -0.24 | 1.571 | 0.921 | 98.01 | 16.3 |
| 10.6 | 1.09 | 1.60 | 1.77 | -0.38 | -0.46 | -0.06 | 2.73 | 2.95 | 2.92 | -0.14 | -0.13 | -0.23 | 1.536 | 0.933 | 100.25 | 16.4 |
| 10.7 | 1.04 | 1.36 | 1.72 | -0.41 | -0.42 | 0.04 | 2.63 | 2.95 | 2.84 | -0.18 | -0.13 | -0.23 | 1.500 | 0.936 | 101.47 | 16.3 |
| 10.8 | 1.05 | 1.26 | 1.77 | -0.35 | -0.38 | 0.07 | 2.55 | 2.73 | 2.85 | -0.19 | -0.12 | -0.13 | 1.481 | 0.914 | 100.09 | 15.7 |
| 10.9 | 1.09 | 1.24 | 1.65 | -0.39 | -0.41 | 0.08 | 2.53 | 2.65 | 2.92 | -0.17 | -0.08 | -0.05 | 1.473 | 0.917 | 101.35 | 15.8 |
| 11.0 | 1.03 | 1.23 | 1.61 | -0.40 | -0.48 | 0.02 | 2.56 | 2.51 | 2.92 | -0.26 | -0.16 | 0.02 | 1.458 | 0.912 | 101.70 | 15.7 |
| 11.1 | 0.98 | 1.29 | 1.44 | -0.31 | -0.39 | -0.01 | 2.49 | 2.48 | 3.01 | -0.33 | -0.28 | 0.03 | 1.444 | 0.921 | 103.57 | 15.6 |
| 11.2 | 0.97 | 1.28 | 1.23 | -0.23 | -0.30 | -0.06 | 2.43 | 2.46 | 2.88 | -0.29 | -0.26 | 0.08 | 1.414 | 0.916 | 103.95 | 15.3 |
| 11.3 | 1.00 | 1.24 | 1.19 | -0.24 | -0.23 | -0.17 | 2.40 | 2.42 | 2.70 | -0.26 | -0.27 | 0.04 | 1.395 | 0.898 | 102.81 | 14.9 |
| 11.4 | 0.98 | 1.24 | 1.21 | -0.22 | -0.14 | -0.17 | 2.40 | 2.34 | 2.60 | -0.29 | -0.18 | -0.06 | 1.387 | 0.882 | 101.89 | 14.4 |
| 11.5 | 0.97 | 1.28 | 1.21 | -0.16 | -0.19 | -0.12 | 2.38 | 2.31 | 2.54 | -0.27 | -0.09 | -0.10 | 1.383 | 0.871 | 101.53 | 14.2 |
| 11.6 | 0.93 | 1.25 | 1.24 | -0.17 | -0.25 | -0.07 | 2.35 | 2.31 | 2.46 | -0.26 | -0.10 | -0.09 | 1.374 | 0.865 | 101.69 | 14.1 |
| 11.7 | 0.92 | 1.23 | 1.30 | -0.12 | -0.25 | -0.02 | 2.30 | 2.21 | 2.43 | -0.25 | -0.16 | -0.07 | 1.366 | 0.845 | 100.26 | 13.6 |
| 11.8 | 0.96 | 1.33 | 1.35 | -0.11 | -0.18 | -0.01 | 2.27 | 2.14 | 2.47 | -0.20 | -0.17 | 0.00 | 1.379 | 0.831 | 99.35 | 13.2 |
| 11.9 | 0.94 | 1.40 | 1.28 | -0.16 | -0.17 | -0.06 | 2.26 | 2.19 | 2.51 | -0.18 | -0.11 | 0.07 | 1.383 | 0.838 | 101.09 | 13.4 |
| 12.0 | 0.97 | 1.39 | 1.29 | -0.17 | -0.19 | -0.14 | 2.24 | 2.19 | 2.41 | -0.22 | -0.12 | 0.05 | 1.379 | 0.826 | 100.52 | 13.2 |
| 12.1 | 0.94 | 1.48 | 1.39 | -0.15 | -0.14 | -0.17 | 2.27 | 2.20 | 2.47 | -0.25 | -0.10 | -0.01 | 1.399 | 0.827 | 101.39 | 13.2 |
| 12.2 | 0.92 | 1.48 | 1.34 | -0.14 | -0.18 | -0.16 | 2.23 | 2.33 | 2.57 | -0.26 | -0.03 | -0.05 | 1.401 | 0.848 | 104.86 | 13.7 |
| 12.3 | 0.92 | 1.35 | 1.29 | -0.11 | -0.22 | -0.14 | 2.20 | 2.37 | 2.59 | -0.29 | -0.04 | -0.08 | 1.388 | 0.859 | 107.07 | 13.9 |
| 12.4 | 0.94 | 1.32 | 1.22 | -0.08 | -0.25 | -0.09 | 2.18 | 2.26 | 2.63 | -0.30 | -0.05 | -0.11 | 1.376 | 0.856 | 107.61 | 13.7 |
| 12.5 | 0.95 | 1.41 | 1.11 | -0.04 | -0.29 | -0.03 | 2.19 | 2.28 | 2.61 | -0.32 | -0.06 | -0.05 | 1.375 | 0.858 | 108.74 | 13.8 |
| 12.6 | 0.93 | 1.39 | 1.11 | 0.02 | -0.33 | -0.08 | 2.18 | 2.35 | 2.51 | -0.31 | -0.13 | 0.01 | 1.370 | 0.857 | 109.41 | 13.9 |
| 12.7 | 0.96 | 1.35 | 1.14 | 0.07 | -0.28 | -0.12 | 2.15 | 2.40 | 2.60 | -0.28 | -0.22 | -0.02 | 1.378 | 0.865 | 111.28 | 14.0 |
| 12.8 | 1.02 | 1.26 | 1.00 | 0.09 | -0.21 | -0.09 | 2.19 | 2.40 | 2.66 | -0.24 | -0.20 | -0.04 | 1.369 | 0.883 | 114.54 | 14.3 |
| 12.9 | 1.00 | 1.24 | 0.87 | 0.09 | -0.24 | -0.09 | 2.29 | 2.37 | 2.58 | -0.22 | -0.22 | 0.01 | 1.353 | 0.891 | 116.49 | 14.6 |
| 13.0 | 0.92 | 1.19 | 0.85 | 0.13 | -0.15 | -0.14 | 2.34 | 2.39 | 2.49 | -0.21 | -0.28 | 0.02 | 1.339 | 0.898 | 118.38 | 14.8 |
| 13.1 | 0.80 | 1.12 | 0.80 | 0.16 | -0.07 | -0.17 | 2.35 | 2.31 | 2.46 | -0.15 | -0.21 | -0.01 | 1.313 | 0.903 | 119.90 | 14.9 |
| 13.2 | 0.71 | 1.16 | 0.75 | 0.15 | -0.09 | -0.17 | 2.27 | 2.24 | 2.36 | -0.09 | -0.16 | -0.02 | 1.289 | 0.888 | 118.85 | 14.7 |
| 13.3 | 0.65 | 1.22 | 0.80 | 0.13 | -0.08 | -0.20 | 2.19 | 2.20 | 2.21 | -0.06 | -0.16 | -0.03 | 1.278 | 0.861 | 116.10 | 14.1 |
| 13.4 | 0.67 | 1.32 | 0.92 | 0.09 | -0.07 | -0.23 | 2.04 | 2.25 | 2.23 | -0.01 | -0.12 | -0.06 | 1.295 | 0.839 | 114.01 | 13.6 |
| 13.5 | 0.80 | 1.31 | 0.91 | 0.03 | -0.08 | -0.24 | 2.02 | 2.39 | 2.26 | -0.05 | -0.13 | -0.11 | 1.314 | 0.847 | 115.86 | 13.7 |
| 14.0 | 0.78 | 1.26 | 0.80 | 0.18 | -0.19 | -0.09 | 2.18 | 2.52 | 2.45 | -0.09 | -0.12 | -0.29 | 1.325 | 0.899 | 127.61 | 14.8 |
| 14.5 | 0.72 | 0.91 | 0.63 | 0.06 | -0.10 | 0.03 | 2.23 | 2.88 | 2.36 | 0.11 | -0.21 | -0.28 | 1.295 | 0.962 | 141.32 | 16.3 |
| 15.0 | 0.51 | 0.15 | 0.29 | -0.08 | 0.04 | 0.20 | 2.30 | 2.79 | 2.32 | 0.14 | -0.15 | -0.21 | 1.186 | 1.043 | 158.49 | 19.0 |
| 15.5 | 0.20 | -0.11 | 0.19 | -0.10 | 0.06 | 0.20 | 2.20 | 2.20 | 2.10 | 0.04 | -0.12 | 0.06 | 1.063 | 1.019 | 160.02 | 19.8 |
| 16.0 | 0.02 | -0.07 | 0.03 | -0.09 | 0.05 | 0.11 | 1.96 | 1.86 | 1.92 | -0.06 | -0.03 | 0.05 | 0.976 | 0.979 | 158.83 | 19.9 |
| 16.5 | -0.13 | -0.11 | -0.06 | -0.07 | 0.01 | 0.00 | 1.69 | 1.63 | 1.82 | -0.05 | -0.03 | 0.10 | 0.898 | 0.952 | 159.22 | 20.4 |
| 17.0 | -0.06 | -0.07 | -0.10 | -0.01 | -0.04 | -0.03 | 1.49 | 1.50 | 1.51 | 0.01 | -0.01 | 0.04 | 0.844 | 0.889 | 153.15 | 19.4 |
| 17.5 | -0.04 | -0.01 | 0.00 | -0.02 | -0.04 | -0.04 | 1.38 | 1.36 | 1.37 | -0.03 | -0.02 | 0.06 | 0.823 | 0.832 | 147.65 | 18.1 |
| 18.0 | 0.00 | 0.06 | 0.00 | 0.00 | -0.03 | -0.02 | 1.21 | 1.26 | 1.24 | -0.01 | -0.03 | 0.03 | 0.793 | 0.780 | 142.27 | 17.1 |
| 18.5 | -0.03 | 0.01 | 0.02 | -0.03 | -0.05 | -0.03 | 1.21 | 1.18 | 1.15 | 0.06 | 0.01 | 0.05 | 0.768 | 0.768 | 144.07 | 17.3 |
| 19.0 | 0.01 | 0.06 | 0.05 | -0.08 | -0.06 | -0.06 | 1.04 | 1.04 | 1.03 | 0.00 | -0.04 | 0.00 | 0.734 | 0.707 | 136.12 | 16.4 |
| 19.5 | 0.00 | 0.10 | 0.13 | -0.07 | -0.05 | -0.04 | 0.96 | 0.97 | 0.94 | -0.02 | -0.03 | -0.02 | 0.720 | 0.663 | 131.12 | 15.4 |
| 20.0 | 0.09 | 0.17 | 0.18 | -0.04 | -0.03 | -0.07 | 0.82 | 0.89 | 0.89 | -0.05 | -0.03 | -0.06 | 0.717 | 0.604 | 122.38 | 13.7 |
| 20.5 | 0.22 | 0.23 | 0.26 | -0.04 | -0.03 | 0.00 | 0.82 | 0.86 | 0.87 | -0.05 | -0.03 | -0.07 | 0.747 | 0.567 | 117.90 | 11.5 |
| 21.0 | 0.25 | 0.26 | 0.28 | -0.05 | -0.06 | -0.01 | 0.77 | 0.86 | 0.84 | -0.02 | -0.04 | -0.03 | 0.751 | 0.548 | 116.64 | 10.9 |
| 21.5 | 0.31 | 0.34 | 0.35 | -0.07 | -0.03 | 0.03 | 0.79 | 0.84 | 0.91 | -0.06 | -0.06 | -0.02 | 0.789 | 0.538 | 117.23 | 9.7 |
| 22.0 | 0.21 | 0.25 | 0.27 | -0.06 | -0.05 | 0.00 | 0.94 | 0.97 | 1.04 | -0.09 | -0.07 | 0.04 | 0.793 | 0.620 | 138.35 | 12.1 |
| 22.5 | 0.08 | 0.13 | 0.07 | 0.08 | -0.05 | 0.00 | 0.92 | 0.99 | 1.02 | -0.10 | -0.04 | -0.04 | 0.733 | 0.665 | 151.74 | 14.9 |
| 23.0 | -0.05 | -0.01 | -0.01 | 0.04 | -0.03 | -0.03 | 0.76 | 0.79 | 0.78 | 0.00 | -0.05 | 0.01 | 0.616 | 0.633 | 147.57 | 18.3 |
| 23.5 | 0.03 | 0.07 | 0.02 | 0.00 | 0.00 | -0.02 | 0.65 | 0.71 | 0.72 | -0.03 | -0.06 | -0.05 | 0.607 | 0.573 | 136.55 | 16.7 |
| 24.0 | 0.03 | 0.06 | 0.03 | -0.01 | -0.01 | 0.00 | 0.56 | 0.64 | 0.63 | -0.03 | -0.07 | -0.04 | 0.572 | 0.535 | 130.23 | 17.2 |

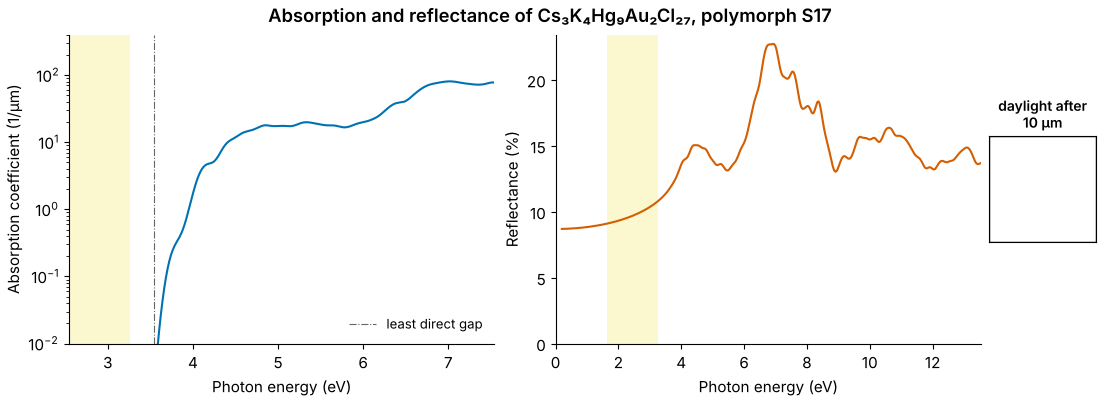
The absorption coefficient of the mean permittivity (left), and the reflectance face on as a mean over polarisations, smoothed by 0.05 eV (middle), moved up by 0.84 eV to HSE06's gap. Yellow marks the visible range. The square is the colour of daylight after 10 µm of the crystal, with no loss to reflection.

Daylight that has passed 10 µm of the crystal has the CIELAB coordinates L* 100, a* 0, b* 0, which is colourless. With no shift it has L* 100, a* -8, b* 15, which is pale yellow-green. Daylight and the eye are the CIE's standards, D65 and the observer of 1931. Excitons, which are left out, absorb below the gap, and so could colour it.

These are the most prominent peaks of the mean ε₂ between bands below 14 eV, after smoothing by 0.1 eV. The shares are those of the transitions within 0.25 eV of each, by the shells on which they start and end.

| Energy (eV) | ε₂ | Largest shares |
| --- | --- | --- |
| 6.86 | 4.80 | Cl p → Hg s 21% and Cl p → Cl p 20% |
| 10.54 | 2.86 | Cl p → Cs d 15%, Cl p → Hg p 15% and Cl p → K d 11% |

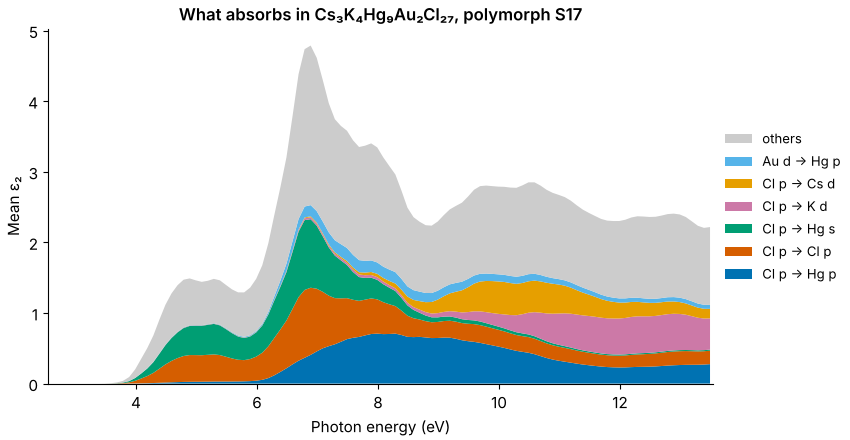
The mean ε₂, moved up by 0.84 eV to HSE06's gap, smoothed by 0.1 eV and split by the shells on which its transitions start and end. The shares are those at the coarser mesh's points, by the states' weights in the atoms' spheres.

#### Energy loss and films

A fast electron loses energy in proportion to −Im(1/ε), which peaks at a plasmon, where ε₁ passes through zero. A peak at which ε₁ stays far from zero comes from transitions between bands, and the main plasmon can lie above the range shown. Local fields, which are left out, move such peaks, and transitions above 30 eV count here only by their static part. The curve is highest near the end of its range, and isn't reliable there, since local fields can damp such a rise strongly and the calculated bands are running out.

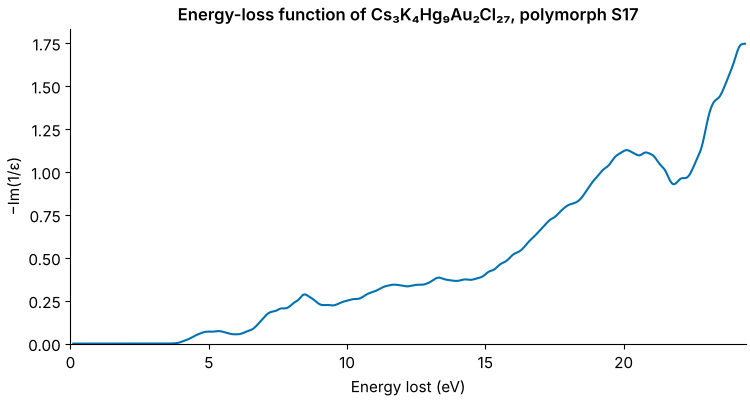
The loss function of the mean permittivity, as fast electrons would see it at small angles, moved up by 0.84 eV to HSE06's gap, smoothed by 0.1 eV.

| Peak (eV) | −Im(1/ε) | ε₁ there | ε₂ there |
| --- | --- | --- | --- |
| 20.12 | 1.13 | 0.17 | 0.85 |

A free-standing film of thickness d passes the share |(1 − r²) e^(iδ) / (1 − r² e^(2iδ))|² of the light, with r = (√ε − 1)/(√ε + 1) and δ = 2π √ε d/λ. The table gives it in %, for the mean permittivity.

| Wavelength (nm) | 50 nm | 200 nm | 1000 nm |
| --- | --- | --- | --- |
| 193 | 9.6 | 0.0 | 0.0 |
| 248 | 35.2 | 2.3 | 0.0 |
| 355 | 64.4 | 75.1 | 67.5 |
| 405 | 65.7 | 97.8 | 71.9 |
| 486 | 69.9 | 68.6 | 93.1 |
| 589 | 75.3 | 78.5 | 70.5 |
| 656 | 78.4 | 92.1 | 78.7 |
| 1064 | 89.6 | 77.7 | 70.0 |
| 1550 | 94.7 | 70.4 | 73.2 |
| 2500 | 97.8 | 78.9 | 70.6 |

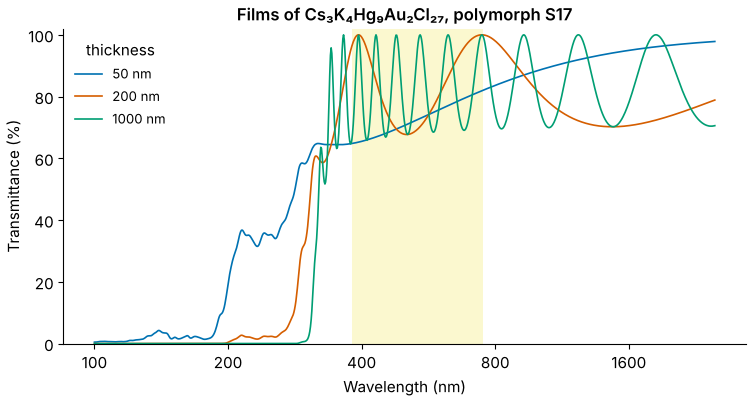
The transmittance of free-standing films of fine grains, with their interference fringes, moved up by 0.84 eV to HSE06's gap. Yellow marks the visible range.

#### Refractive index

Under the gap the principal indices are the roots of the tensor's eigenvalues, and the birefringence is the greatest less the least. The lattice's part, which lowers the index in the infrared, is left out.

| Wavelength (nm) | Least | Middle | Greatest | Mean | Birefringence |
| --- | --- | --- | --- | --- | --- |
| 405 | 1.856 | 1.921 | 2.090 | 1.955 | 0.234 |
| 486 | 1.820 | 1.873 | 2.039 | 1.911 | 0.219 |
| 589 | 1.798 | 1.845 | 2.008 | 1.884 | 0.209 |
| 656 | 1.790 | 1.835 | 1.995 | 1.873 | 0.205 |
| 1064 | 1.771 | 1.810 | 1.967 | 1.849 | 0.196 |
| 1550 | 1.765 | 1.803 | 1.958 | 1.842 | 0.193 |
| 2500 | 1.762 | 1.799 | 1.953 | 1.838 | 0.191 |
| 5000 | 1.760 | 1.797 | 1.951 | 1.836 | 0.191 |

The Abbe number is (n₅₈₉ − 1)/(n₄₈₆ − n₆₅₆) = 0.8836/0.03724 = 24. Infrared phonons and excitons, which are missing, would both lower it.

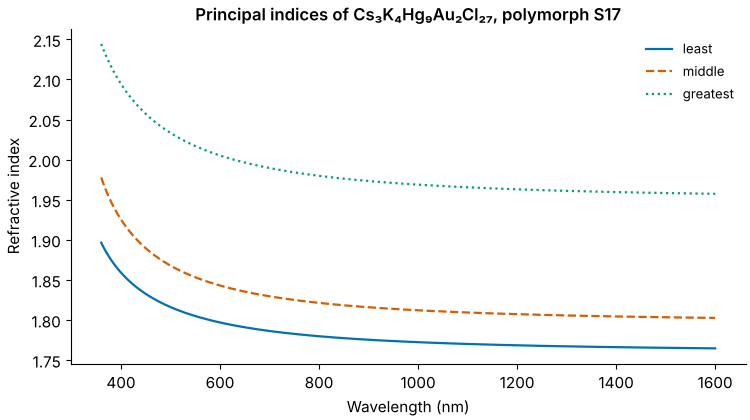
The three principal refractive indices where the crystal doesn't absorb by direct transitions, moved up by 0.84 eV to HSE06's gap. The lattice's part is left out.

Up to 2.66 eV the mean permittivity fits Sellmeier's form n² = 2.0982 + 1.2782 λ²/(λ² − 0.04282), with λ in µm, and misses by 1.2e-04 as a root mean square. From it come the group index, n − λ dn/dλ, and the dispersion of the group velocity, λ³/(2πc²) d²n/dλ². The lattice's part, which turns the dispersion negative in the infrared, is left out.

| Wavelength (nm) | Index | Group index | Dispersion (fs²/mm) |
| --- | --- | --- | --- |
| 486 | 1.913 | 2.094 | 590 |
| 589 | 1.886 | 1.995 | 398 |
| 656 | 1.876 | 1.959 | 330 |
| 1064 | 1.851 | 1.879 | 167 |
| 1550 | 1.844 | 1.857 | 108 |
| 2500 | 1.840 | 1.845 | 65 |

#### Excitons

The gap is indirect, so this is the exciton between the two band edges, and not the one that light makes directly. The band structure's run gave the edges' curvatures along x, y and z, as inverse masses in units of the free electron's: 0.352, 0.194, 0.451 for holes and 2.562, 1.344, 1.596 for electrons. Their means are 0.332 and 1.834, so the reduced mass is μ = 1/(0.332 + 1.834) = 0.462. With the electronic permittivity ε = 3.38, the hydrogen model binds an exciton by 13.606 eV × μ/ε² = 551 meV, at a radius of 0.529 Å × ε/μ = 3.9 Å. That radius is under 8 Å, the least at which the model is trusted here, so the number only says that the exciton is tightly bound.

#### As a solar absorber

A film of thickness d with a mirror behind it absorbs the share 1 − exp(−2αd) of each energy in the standard spectrum AM1.5G (ASTM G173, 1000 W/m²), which gives its short-circuit current J. Its dark current is taken as the emission of a perfect absorber with its gap of 3.5281 eV, without spin–orbit coupling, at 300 K: J₀ = 2πq (kT)³ (x² + 2x + 2) exp(−x)/(h³c²) = 2.78e-53 mA/cm², with q the electron's charge and x the gap over kT. So a weak edge lowers the current, and isn't allowed to raise the open-circuit voltage, V = kT ln(J/J₀ + 1)/q. The efficiency is the greatest power on the diode's curve, J × V × the fill factor, over the sunlight's. All the sunlight above the gap would give 0.4 mA/cm² and 1.2%, which is Shockley and Queisser's limit. Defects, reflection and transport are left out.

| Thickness (nm) | J (mA/cm²) | Share of the light above the gap (%) | V (V) | Fill factor | Efficiency (%) |
| --- | --- | --- | --- | --- | --- |
| 50 | 0.01 | 2 | 3.004 | 0.951 | 0.0 |
| 100 | 0.02 | 4 | 3.021 | 0.951 | 0.0 |
| 200 | 0.03 | 7 | 3.037 | 0.951 | 0.1 |
| 500 | 0.06 | 16 | 3.057 | 0.952 | 0.2 |
| 1000 | 0.10 | 26 | 3.069 | 0.952 | 0.3 |
| 2000 | 0.15 | 38 | 3.080 | 0.952 | 0.4 |
| 5000 | 0.22 | 55 | 3.089 | 0.952 | 0.6 |

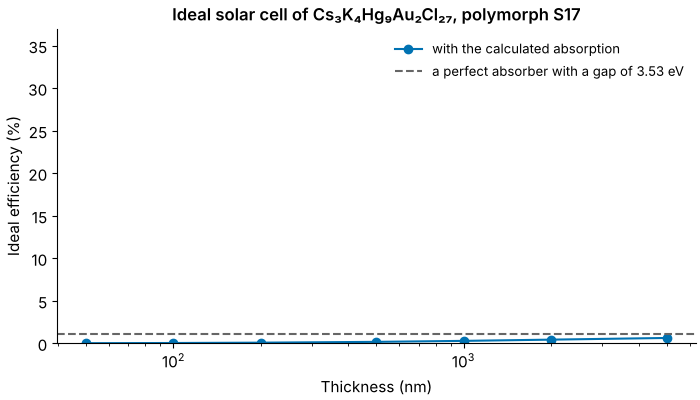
An ideal solar cell's efficiency against the film's thickness, with two passes of the light and a perfect absorber's dark current.

#### Error bars

Each value was found again from the coarser mesh's spectrum, and with the gap raised by its own error bar. Its error bar is the root of the sum of the two changes' squares. That covers the sampling of the Brillouin zone alone. The last column has each value with r²SCAN+rVV10's own gap, and so shows how much it hangs on the functional. Neither covers excitons, local fields or the lattice's motion.

|  | Finer mesh | Coarser mesh | Gap raised by its error bar | ± | With no shift |
| --- | --- | --- | --- | --- | --- |
| Mean electronic permittivity after the shift | 3.376 | 3.372 | 3.369 | 0.008 | 3.631 |
| Least principal permittivity | 3.097 | 3.093 | 3.091 | 0.007 | 3.303 |
| Greatest principal permittivity | 3.803 | 3.800 | 3.795 | 0.009 | 4.122 |
| Mean index at 589 nm | 1.8836 | 1.8824 | 1.8812 | 0.0028 | 1.9790 |
| Birefringence at 589 nm without local fields | 0.2091 | 0.2093 | 0.2083 | 0.0009 | 0.2397 |
| Abbe number | 23.7 | 23.8 | 24.0 | 0.3 | 14.5 |
| Energy at which absorption first reaches 1 per µm (eV) | 3.952 | 3.942 | 3.977 | 0.028 | 3.137 |
| Absorption 0.5 eV above the least direct gap (1/µm) | 2.63 | 2.08 | 2.65 | 0.55 | 2.06 |
| Absorption 1 eV above the least direct gap (1/µm) | 12.86 | 15.76 | 12.94 | 2.90 | 10.38 |
| Ideal solar efficiency of a 500 nm film (%) | 0.18 | 0.12 | 0.15 | 0.07 | 3.43 |
| Ideal solar efficiency of a 2 µm film (%) | 0.44 | 0.26 | 0.38 | 0.19 | 5.02 |
| Solar limit of a perfect absorber with the same gap (%) | 1.16 | 1.16 | 1.06 | 0.10 | 8.99 |
| Reflectance at 589 nm (%) | 9.39 | 9.38 | 9.36 | 0.04 | 10.80 |

The error bar of HSE06's gaps is the 0.0261 eV between its two meshes, and covers the mesh alone.

#### Limits

The shift rests on HSE06. Another hybrid can give another gap, which the error bars don't cover.

The exciton's radius is too small for the hydrogen model, so its binding is only a rough size.

Local fields differ between the axes, so they can change the birefringence by far more than its error bar here. A self-consistent response to a field includes them, and this spectrum doesn't.

Gaussians at a few k-points give the absorption just above the edge as separate bumps, and what they spill under the least direct gap is cut from ε₂ but kept in ε₁. So the onset and any thin film's efficiency are rough.



Further known sources of error: the limited number of empty bands.

## Carrier masses of Cs3K4Hg9Au2Cl27 (S17)

The bands are VASP's, in r²SCAN, with a Hubbard U where the polymorph has one.

The values are those of state S17, which stands for the polymorph.

### The bands

The cell, in Å, is the one relaxed in r²SCAN+rVV10, with 45 atoms. Tensors below are in its Cartesian frame, directions in square brackets are the nearest short multiples of its vectors, within 8°, and k-points are fractions of its reciprocal vectors.

```
    9.2071    -0.0180     0.0639
   -0.4519     9.1625    -0.0219
   -2.4718    -3.2425    15.3356
```

The density was found in r²SCAN without spin–orbit coupling, in VASP, with plane waves to 500 eV on a 3×3×2 mesh. rVV10, which serves the forces, is left out.

VASP printed these iterations, with the energy, its change and the residuals:

```
       N       E                     dE             d eps       ncg     rms          rms(c)
DAV:   1    -0.875002622462E+03   -0.87500E+03   -0.96173E+00  7750   0.132E+01    0.751E+00
DAV:   2    -0.874978909283E+03    0.23713E-01   -0.50128E-01  9330   0.368E+00    0.501E+00
DAV:   3    -0.874989417176E+03   -0.10508E-01   -0.17426E-01 10070   0.196E+00    0.135E+00
DAV:   4    -0.874985307864E+03    0.41093E-02   -0.28326E-02  9750   0.106E+00    0.925E-01
DAV:   5    -0.874985968314E+03   -0.66045E-03   -0.12023E-02  9970   0.472E-01    0.294E-01
DAV:   6    -0.874985563258E+03    0.40506E-03   -0.22282E-03  8590   0.304E-01    0.120E-01
DAV:   7    -0.874985576894E+03   -0.13635E-04   -0.34858E-04  4860   0.876E-02    0.661E-02
DAV:   8    -0.874985590934E+03   -0.14041E-04   -0.99268E-05  3880   0.939E-02    0.413E-02
DAV:   9    -0.874985603539E+03   -0.12605E-04   -0.57063E-05  3630   0.470E-02    0.305E-02
DAV:  10    -0.874985606527E+03   -0.29880E-05   -0.33465E-05  3700   0.532E-02
   1 F= -.87498561E+03 E0= -.87498561E+03  d E =-.190631E-23
```

Transport needs the bands' slopes within a few kT of each edge, which a uniform mesh smooths over where a valley is narrow. So the levels were found on a 6×6×4 mesh, and its spacing was then halved, up to three times, wherever a band bends sharply near an edge. That gave 155 distinct k-points, 76 of them on the uniform mesh. 33 valence and 7 conduction bands come within 1.2 eV of the edges, and BoltzTraP2 fitted each by a Fourier series that reaches 113 Å in real space. The density, the levels and the fit took 6049 s on 60 CPUs (Intel Xeon).

These are the levels in eV that VASP returned at those k-points, beginning with the nearest to either edge. V1 is the highest valence level and C1 the lowest conduction level.

| k | V3 | V2 | V1 | C1 | C2 | C3 |
| --- | --- | --- | --- | --- | --- | --- |
| (0, 0, 0) | 0.6051 | 0.6776 | 0.7053 | 3.4373 | 3.9055 | 4.2104 |
| (0.5, 0.5, 0.5) | 0.5807 | 0.6557 | 0.7277 | 3.9684 | 3.9896 | 4.1802 |
| (0, 0.5, 0.5) | 0.5606 | 0.6229 | 0.7256 | 3.8289 | 3.9204 | 4.0093 |
| (0.5, 0.333, 0.5) | 0.5849 | 0.6281 | 0.7215 | 3.9397 | 3.9782 | 4.1665 |
| (0.333, 0.5, 0.25) | 0.5897 | 0.6543 | 0.7199 | 3.9179 | 3.9864 | 4.1558 |
| (0.5, 0.5, 0.25) | 0.5914 | 0.6535 | 0.7197 | 3.9477 | 3.9939 | 4.1957 |
| (0.5, 0.333, −0.25) | 0.5942 | 0.6350 | 0.7169 | 3.9544 | 3.9777 | 4.1728 |
| (0.333, −0.333, 0.25) | 0.5922 | 0.6180 | 0.7165 | 3.8836 | 3.9184 | 4.1537 |
| (0, 0, 0.125) | 0.6175 | 0.6779 | 0.7040 | 3.4528 | 3.8882 | 4.2106 |
| (0.167, 0.333, −0.25) | 0.5782 | 0.5911 | 0.7127 | 3.8239 | 3.9343 | 4.1442 |
| (0.5, 0, 0) | 0.6584 | 0.6635 | 0.7114 | 3.9293 | 3.9335 | 4.2034 |
| (0, 0.333, −0.25) | 0.5721 | 0.6237 | 0.7112 | 3.6609 | 3.9304 | 4.1881 |
| (0.5, 0.333, 0.25) | 0.5884 | 0.6161 | 0.7108 | 3.9198 | 3.9736 | 4.2184 |
| (0, 0.333, 0.5) | 0.5759 | 0.5981 | 0.7106 | 3.7155 | 3.8809 | 4.1189 |
| (0, 0.083, 0) | 0.6036 | 0.6701 | 0.7027 | 3.4559 | 3.9085 | 4.2092 |
| (0.5, 0.5, 0) | 0.5980 | 0.6531 | 0.7102 | 3.9340 | 3.9920 | 4.2270 |
| (0.167, 0.333, 0.5) | 0.5864 | 0.6337 | 0.7096 | 3.7981 | 3.9515 | 4.0895 |
| (0.083, 0.25, −0.375) | 0.5891 | 0.6046 | 0.7088 | 3.6301 | 3.9236 | 4.1676 |
| (0, 0.083, −0.125) | 0.6108 | 0.6696 | 0.7024 | 3.4583 | 3.8993 | 4.2112 |
| (0.167, 0.5, 0.5) | 0.5799 | 0.6510 | 0.7072 | 3.8944 | 3.9204 | 4.0747 |
| (0.5, 0.167, −0.25) | 0.6217 | 0.6289 | 0.7072 | 3.9211 | 3.9584 | 4.1854 |
| (0, 0.25, −0.25) | 0.5870 | 0.6131 | 0.7070 | 3.5769 | 3.9108 | 4.2087 |
| (0.333, −0.333, 0) | 0.5948 | 0.6186 | 0.7063 | 3.8176 | 3.9492 | 4.1889 |
| (0.083, 0.25, −0.125) | 0.5835 | 0.6137 | 0.7061 | 3.6395 | 3.9270 | 4.1602 |
| (0.333, 0.5, 0.5) | 0.5901 | 0.6669 | 0.7060 | 3.9104 | 4.0465 | 4.1421 |
| (0.5, 0.333, 0) | 0.5964 | 0.6254 | 0.7048 | 3.9289 | 3.9783 | 4.2314 |
| (0, 0.25, −0.375) | 0.5886 | 0.6042 | 0.7047 | 3.6077 | 3.8775 | 4.1812 |
| (0.083, 0, −0.125) | 0.6248 | 0.6812 | 0.7010 | 3.4625 | 3.9177 | 4.2112 |
| (0.083, 0.167, −0.125) | 0.5981 | 0.6420 | 0.7038 | 3.5516 | 3.9178 | 4.1801 |
| (0.083, 0, 0) | 0.6149 | 0.6759 | 0.7036 | 3.4733 | 3.8941 | 4.2015 |
| (0.083, 0, 0.125) | 0.6118 | 0.6708 | 0.7033 | 3.5133 | 3.8446 | 4.1923 |
| (0.083, 0.083, 0) | 0.6064 | 0.6656 | 0.7026 | 3.5132 | 3.8872 | 4.1835 |
| (0.083, 0.167, −0.25) | 0.6036 | 0.6447 | 0.7021 | 3.5454 | 3.9226 | 4.1916 |
| (0.083, 0.083, −0.125) | 0.6156 | 0.6701 | 0.7016 | 3.4905 | 3.9146 | 4.1960 |
| (0, 0, 0.25) | 0.6289 | 0.6766 | 0.7012 | 3.4972 | 3.8374 | 4.2025 |
| (0.333, −0.333, 0.5) | 0.5905 | 0.6093 | 0.7010 | 3.8298 | 4.0184 | 4.1005 |
| (0, 0.167, −0.125) | 0.5978 | 0.6469 | 0.7008 | 3.4993 | 3.9144 | 4.2116 |
| (0.083, 0, 0.25) | 0.6265 | 0.6672 | 0.7008 | 3.5765 | 3.7774 | 4.1814 |
| (0, 0.5, 0.25) | 0.5869 | 0.6540 | 0.7004 | 3.8425 | 3.9416 | 4.0190 |
| (0.333, 0.333, 0.25) | 0.5792 | 0.6304 | 0.7004 | 3.9187 | 3.9941 | 4.1388 |
| (0, 0.25, −0.125) | 0.5845 | 0.6307 | 0.7002 | 3.5714 | 3.9321 | 4.2055 |
| (0, 0.083, 0.125) | 0.6138 | 0.6712 | 0.7001 | 3.4833 | 3.8829 | 4.2063 |
| (0, 0.167, −0.25) | 0.6030 | 0.6446 | 0.7000 | 3.5180 | 3.8864 | 4.2063 |
| (0.083, 0.083, 0.125) | 0.6096 | 0.6634 | 0.6999 | 3.5619 | 3.8351 | 4.1764 |
| (0, 0, 0.375) | 0.6409 | 0.6695 | 0.6994 | 3.5630 | 3.7627 | 4.1761 |
| (0.333, 0.5, 0) | 0.5949 | 0.6459 | 0.6992 | 3.9113 | 3.9782 | 4.1243 |
| (0.083, −0.083, 0.125) | 0.6094 | 0.6657 | 0.6992 | 3.4967 | 3.8650 | 4.2089 |
| (0, 0, 0.5) | 0.6522 | 0.6595 | 0.6990 | 3.6154 | 3.7061 | 4.1656 |
| (0.083, 0.167, 0) | 0.5958 | 0.6439 | 0.6989 | 3.5837 | 3.8908 | 4.1612 |
| (0.333, 0.333, 0.5) | 0.5861 | 0.6682 | 0.6986 | 3.9160 | 4.0213 | 4.1334 |
| (0.083, −0.083, 0) | 0.6168 | 0.6714 | 0.6986 | 3.4687 | 3.9087 | 4.2194 |
| (0.167, 0, 0) | 0.6291 | 0.6728 | 0.6985 | 3.5734 | 3.8738 | 4.1771 |
| (0, 0.083, −0.25) | 0.6213 | 0.6704 | 0.6981 | 3.4905 | 3.8606 | 4.2040 |
| (0.083, 0, 0.375) | 0.6406 | 0.6623 | 0.6981 | 3.6330 | 3.7253 | 4.1625 |
| (0.167, 0.167, −0.25) | 0.6057 | 0.6440 | 0.6975 | 3.6325 | 3.9341 | 4.1694 |
| (0.083, 0, −0.25) | 0.6323 | 0.6816 | 0.6975 | 3.4817 | 3.9089 | 4.2044 |
| (0.083, 0, 0.5) | 0.6509 | 0.6587 | 0.6968 | 3.5906 | 3.7813 | 4.1515 |
| (0.083, 0, −0.375) | 0.6413 | 0.6725 | 0.6965 | 3.5273 | 3.8600 | 4.1644 |
| (0.083, −0.083, 0.25) | 0.6195 | 0.6615 | 0.6965 | 3.5517 | 3.8028 | 4.1928 |
| (0, 0.083, 0.25) | 0.6232 | 0.6690 | 0.6963 | 3.5366 | 3.8220 | 4.1805 |
| (0.167, 0, 0.25) | 0.6229 | 0.6563 | 0.6962 | 3.6838 | 3.7761 | 4.1422 |
| (0, 0.167, 0) | 0.5978 | 0.6530 | 0.6959 | 3.5093 | 3.9179 | 4.1971 |
| (0.083, 0.083, −0.25) | 0.6242 | 0.6751 | 0.6958 | 3.4967 | 3.9152 | 4.2013 |
| (0.083, −0.083, −0.125) | 0.6216 | 0.6747 | 0.6957 | 3.4706 | 3.9264 | 4.2247 |
| (0.5, 0.167, 0.5) | 0.6209 | 0.6281 | 0.6956 | 3.8874 | 3.9659 | 4.2298 |
| (0.167, 0, −0.125) | 0.6342 | 0.6816 | 0.6952 | 3.5394 | 3.9198 | 4.1972 |
| (0.167, 0.167, 0) | 0.5982 | 0.6344 | 0.6949 | 3.7049 | 3.8768 | 4.1276 |
| (0.333, 0, 0) | 0.6521 | 0.6721 | 0.6948 | 3.8386 | 3.8992 | 4.1278 |
| (0.083, −0.25, 0.25) | 0.5912 | 0.6299 | 0.6948 | 3.5937 | 3.8770 | 4.2269 |
| (0.167, 0.5, 0.25) | 0.5758 | 0.6798 | 0.6947 | 3.8403 | 3.9621 | 4.0517 |
| (0, 0.083, 0.375) | 0.6371 | 0.6608 | 0.6930 | 3.6034 | 3.7445 | 4.1620 |
| (0, 0.083, −0.375) | 0.6329 | 0.6679 | 0.6923 | 3.5479 | 3.7975 | 4.1824 |
| (0.083, 0.167, −0.375) | 0.6141 | 0.6498 | 0.6923 | 3.5656 | 3.9082 | 4.1808 |
| (0.083, −0.083, −0.25) | 0.6258 | 0.6713 | 0.6923 | 3.5014 | 3.9042 | 4.1656 |
| (0.083, −0.167, 0.25) | 0.6076 | 0.6432 | 0.6922 | 3.5573 | 3.8385 | 4.2089 |
| (0.083, −0.167, 0.125) | 0.6104 | 0.6513 | 0.6921 | 3.5146 | 3.8918 | 4.2279 |
| (0, 0.167, −0.375) | 0.6124 | 0.6459 | 0.6919 | 3.5629 | 3.8388 | 4.1841 |
| (0.167, −0.333, 0.25) | 0.5683 | 0.6536 | 0.6918 | 3.7099 | 3.8911 | 4.2184 |
| (0.167, −0.083, 0) | 0.6320 | 0.6712 | 0.6917 | 3.5484 | 3.8927 | 4.2052 |
| (0.083, 0.083, 0.375) | 0.6389 | 0.6574 | 0.6916 | 3.6433 | 3.7588 | 4.1614 |
| (0, 0.083, 0.5) | 0.6463 | 0.6559 | 0.6910 | 3.6147 | 3.7284 | 4.1639 |
| (0.167, 0.083, −0.25) | 0.6287 | 0.6755 | 0.6910 | 3.5675 | 3.9390 | 4.1899 |
| (0.5, 0, 0.25) | 0.6573 | 0.6638 | 0.6909 | 3.8882 | 3.9589 | 4.2290 |
| (0.167, 0, 0.5) | 0.6483 | 0.6567 | 0.6908 | 3.5956 | 3.9135 | 4.1186 |
| (0.167, 0, −0.25) | 0.6378 | 0.6834 | 0.6904 | 3.5327 | 3.9499 | 4.2054 |
| (0.167, 0, −0.375) | 0.6426 | 0.6724 | 0.6902 | 3.5529 | 3.9556 | 4.1568 |
| (0.167, 0.333, 0.25) | 0.5887 | 0.6306 | 0.6899 | 3.8300 | 3.9658 | 4.0599 |
| (0.333, 0, −0.25) | 0.6517 | 0.6729 | 0.6898 | 3.7636 | 3.9443 | 4.1951 |
| (0.083, −0.083, 0.5) | 0.6451 | 0.6482 | 0.6893 | 3.6205 | 3.7501 | 4.1468 |
| (0.333, −0.167, 0.25) | 0.6190 | 0.6519 | 0.6883 | 3.8167 | 3.9303 | 4.1188 |
| (0.083, 0.083, −0.375) | 0.6342 | 0.6747 | 0.6883 | 3.5303 | 3.8861 | 4.1844 |
| (0, 0.25, 0) | 0.5836 | 0.6445 | 0.6882 | 3.5914 | 3.9345 | 4.1601 |
| (0.167, −0.083, −0.125) | 0.6326 | 0.6750 | 0.6882 | 3.5257 | 3.9382 | 4.2182 |
| (0.167, 0.333, 0) | 0.5808 | 0.6165 | 0.6881 | 3.8669 | 3.9389 | 4.1015 |
| (0.167, −0.333, 0) | 0.5760 | 0.6413 | 0.6881 | 3.6619 | 3.9811 | 4.1663 |
| (0.083, −0.25, 0.125) | 0.5898 | 0.6482 | 0.6881 | 3.5648 | 3.9211 | 4.2471 |
| (0, 0.167, 0.125) | 0.6000 | 0.6573 | 0.6880 | 3.5460 | 3.8863 | 4.1658 |
| (0.25, −0.25, 0) | 0.5928 | 0.6392 | 0.6878 | 3.6816 | 3.9356 | 4.2069 |
| (0.333, −0.333, −0.25) | 0.5875 | 0.6209 | 0.6873 | 3.7926 | 4.0076 | 4.1312 |
| (0.083, −0.167, 0) | 0.6112 | 0.6599 | 0.6872 | 3.4997 | 3.9292 | 4.2363 |
| (0.333, −0.167, 0) | 0.6249 | 0.6504 | 0.6866 | 3.7960 | 3.9041 | 4.1796 |
| (0.333, 0.333, −0.25) | 0.5902 | 0.6580 | 0.6861 | 3.9266 | 4.0624 | 4.0901 |
| (0.333, 0.167, −0.25) | 0.6219 | 0.6482 | 0.6854 | 3.8670 | 3.9558 | 4.1305 |
| (0.25, 0, −0.25) | 0.6450 | 0.6814 | 0.6854 | 3.6366 | 3.9520 | 4.2007 |
| (0.167, −0.333, 0.5) | 0.5749 | 0.6103 | 0.6853 | 3.7900 | 3.8480 | 4.1628 |
| (0.333, 0.333, 0) | 0.5904 | 0.6221 | 0.6852 | 3.9327 | 4.0028 | 4.1375 |
| (0.167, 0.5, −0.25) | 0.6006 | 0.6241 | 0.6849 | 3.8680 | 3.9933 | 4.1116 |
| (0.167, −0.083, −0.25) | 0.6323 | 0.6698 | 0.6848 | 3.5311 | 3.9660 | 4.1735 |
| (0.5, 0.167, 0) | 0.6231 | 0.6329 | 0.6842 | 3.9236 | 3.9553 | 4.2003 |
| (0.167, 0.5, 0) | 0.5852 | 0.6480 | 0.6840 | 3.8369 | 3.9961 | 4.0944 |
| (0, 0.333, 0) | 0.5758 | 0.6503 | 0.6832 | 3.6921 | 3.9576 | 4.1154 |
| (0.167, −0.083, −0.375) | 0.6342 | 0.6569 | 0.6832 | 3.5623 | 3.9531 | 4.1145 |
| (0, 0.333, 0.25) | 0.5905 | 0.6281 | 0.6824 | 3.7694 | 3.8756 | 4.0711 |
| (0.25, 0.083, −0.375) | 0.6389 | 0.6704 | 0.6824 | 3.6699 | 3.9690 | 4.1917 |
| (0.25, 0, −0.375) | 0.6461 | 0.6720 | 0.6819 | 3.6325 | 3.9867 | 4.1905 |
| (0.333, 0.167, 0.5) | 0.6247 | 0.6436 | 0.6811 | 3.8232 | 3.9775 | 4.1894 |
| (0.25, −0.083, −0.125) | 0.6428 | 0.6745 | 0.6809 | 3.6344 | 3.9297 | 4.2040 |
| (0.167, −0.167, 0.25) | 0.6202 | 0.6464 | 0.6808 | 3.6551 | 3.8053 | 4.1902 |
| (0.167, −0.25, 0.125) | 0.5915 | 0.6561 | 0.6808 | 3.6204 | 3.9011 | 4.2320 |
| (0.167, 0.083, −0.375) | 0.6359 | 0.6784 | 0.6806 | 3.5754 | 3.9529 | 4.1877 |
| (0, 0.167, 0.25) | 0.6092 | 0.6544 | 0.6801 | 3.6027 | 3.8205 | 4.1459 |
| (0.083, −0.167, −0.125) | 0.6090 | 0.6618 | 0.6801 | 3.5135 | 3.9405 | 4.1730 |
| (0.167, −0.167, 0.125) | 0.6215 | 0.6596 | 0.6800 | 3.5940 | 3.8655 | 4.2139 |
| (0.333, 0, 0.25) | 0.6470 | 0.6525 | 0.6799 | 3.7830 | 4.0194 | 4.0836 |
| (0, 0.167, 0.5) | 0.6273 | 0.6447 | 0.6797 | 3.6256 | 3.7783 | 4.1593 |
| (0, 0.5, 0) | 0.5826 | 0.6648 | 0.6789 | 3.8556 | 3.9653 | 4.0843 |
| (0.167, 0.167, 0.25) | 0.6157 | 0.6396 | 0.6777 | 3.7254 | 3.8892 | 4.1329 |
| (0.167, −0.25, 0) | 0.5932 | 0.6534 | 0.6775 | 3.5956 | 3.9500 | 4.2096 |
| (0.083, −0.25, 0) | 0.5893 | 0.6567 | 0.6774 | 3.5625 | 3.9540 | 4.1950 |
| (0.333, 0.5, −0.25) | 0.5873 | 0.6661 | 0.6772 | 3.9058 | 4.0292 | 4.1106 |
| (0.25, −0.167, 0) | 0.6257 | 0.6629 | 0.6763 | 3.6649 | 3.9061 | 4.2036 |
| (0.25, −0.083, −0.25) | 0.6415 | 0.6674 | 0.6757 | 3.6168 | 3.9724 | 4.2037 |
| (0.167, −0.167, 0) | 0.6220 | 0.6664 | 0.6756 | 3.5562 | 3.9194 | 4.2274 |
| (0.25, −0.083, −0.375) | 0.6385 | 0.6525 | 0.6747 | 3.6239 | 4.0103 | 4.1406 |
| (0.333, 0, 0.5) | 0.6482 | 0.6556 | 0.6736 | 3.7395 | 4.0020 | 4.1914 |
| (0.083, −0.167, −0.25) | 0.6076 | 0.6549 | 0.6735 | 3.5530 | 3.9034 | 4.1297 |
| (0.167, 0.167, 0.5) | 0.6266 | 0.6580 | 0.6707 | 3.6464 | 3.9535 | 4.1610 |
| (0.167, −0.167, −0.125) | 0.6213 | 0.6630 | 0.6698 | 3.5457 | 3.9629 | 4.1964 |
| (0.5, 0.167, 0.25) | 0.6182 | 0.6301 | 0.6695 | 3.8886 | 3.9646 | 4.2494 |
| (0.167, −0.167, 0.5) | 0.6203 | 0.6296 | 0.6686 | 3.6571 | 3.8503 | 4.1229 |
| (0.333, −0.167, 0.5) | 0.6148 | 0.6459 | 0.6686 | 3.7440 | 4.0273 | 4.1164 |
| (0.167, −0.25, −0.125) | 0.5945 | 0.6449 | 0.6681 | 3.5966 | 3.9923 | 4.1517 |
| (0.083, −0.25, −0.125) | 0.5886 | 0.6520 | 0.6679 | 3.5856 | 3.9607 | 4.1271 |
| (0.333, 0.167, 0) | 0.6204 | 0.6251 | 0.6677 | 3.8650 | 4.0260 | 4.0728 |
| (0.25, −0.167, −0.125) | 0.6278 | 0.6583 | 0.6672 | 3.6335 | 3.9539 | 4.2094 |
| (0.5, 0, 0.5) | 0.6519 | 0.6592 | 0.6656 | 3.8678 | 3.9642 | 4.2582 |
| (0.167, −0.167, −0.25) | 0.6185 | 0.6503 | 0.6645 | 3.5620 | 3.9859 | 4.1237 |
| (0.167, −0.167, −0.375) | 0.6164 | 0.6329 | 0.6632 | 3.6016 | 3.9432 | 4.0979 |
| (0.25, −0.25, −0.25) | 0.5933 | 0.6282 | 0.6632 | 3.6660 | 4.0252 | 4.1288 |
| (0.167, −0.333, −0.25) | 0.5904 | 0.6248 | 0.6628 | 3.7015 | 4.0226 | 4.0758 |
| (0.333, −0.167, −0.25) | 0.6251 | 0.6456 | 0.6606 | 3.7295 | 3.9746 | 4.2054 |
| (0.333, 0.167, 0.25) | 0.6232 | 0.6352 | 0.6584 | 3.8272 | 4.0160 | 4.1647 |
| (0.167, −0.25, −0.25) | 0.5946 | 0.6361 | 0.6551 | 3.6215 | 4.0070 | 4.0889 |
| (0.25, −0.167, −0.375) | 0.6228 | 0.6365 | 0.6551 | 3.6444 | 4.0387 | 4.0895 |
| (0.25, −0.167, −0.25) | 0.6288 | 0.6493 | 0.6551 | 3.6272 | 3.9978 | 4.1683 |

BoltzTraP2 returned 0.7291 eV for the valence band's top and 3.4373 eV for the conduction band's bottom. Their difference is a gap of 2.708 eV, against 2.699 eV in the run that relaxed the cell, which had rVV10 and other settings. A semilocal gap is too narrow, and a hybrid functional widens it by mixing in exact exchange. In separate runs in our DFT code, the dielectric-dependent hybrid of r²SCAN made this state's gap 2.195 eV wider than r²SCAN did, so for transport the two sides were moved that much further apart. That matters only for carriers that heat excites across it, and leaves the masses as they are.

A series can swing between its points, so 40 further k-points beside the edges were calculated and kept out of the fit:

| k | V1 calculated | V1 fitted | C1 calculated | C1 fitted |
| --- | --- | --- | --- | --- |
| (0.012, −0.005, 0.011) | 0.7053 | 0.7053 | 3.4383 | 3.4383 |
| (0.009, 0.026, −0.028) | 0.7050 | 0.7050 | 3.4396 | 3.4395 |
| (−0.032, 0.016, 0.071) | 0.7041 | 0.7041 | 3.4423 | 3.4425 |
| (−0.059, 0.068, −0.057) | 0.7018 | 0.7019 | 3.4612 | 3.4610 |
| (0.012, −0.005, 0.261) | 0.7011 | 0.7011 | 3.5086 | 3.5083 |
| (0.009, 0.026, 0.222) | 0.7018 | 0.7019 | 3.4990 | 3.4988 |
| (−0.032, 0.016, 0.321) | 0.6992 | 0.6994 | 3.5191 | 3.5187 |
| (−0.059, 0.068, 0.193) | 0.6972 | 0.6973 | 3.4782 | 3.4778 |
| (0.012, 0.162, 0.011) | 0.6965 | 0.6965 | 3.5144 | 3.5142 |
| (0.009, 0.193, −0.028) | 0.6961 | 0.6960 | 3.5319 | 3.5319 |
| (−0.032, 0.183, 0.071) | 0.6863 | 0.6863 | 3.5240 | 3.5243 |
| (−0.059, 0.235, −0.057) | 0.6869 | 0.6863 | 3.5455 | 3.5462 |
| (0.012, 0.162, −0.239) | 0.7007 | 0.7006 | 3.5127 | 3.5129 |
| (0.009, 0.193, −0.278) | 0.7019 | 0.7019 | 3.5402 | 3.5403 |
| (−0.032, 0.183, −0.179) | 0.6988 | 0.6989 | 3.5148 | 3.5150 |
| (−0.059, 0.235, −0.307) | 0.6979 | 0.6976 | 3.5917 | 3.5920 |
| (0.012, 0.495, −0.489) | 0.7256 | 0.7254 | 3.8294 | 3.8295 |
| (0.009, −0.474, 0.472) | 0.7251 | 0.7249 | 3.8200 | 3.8233 |
| (−0.032, −0.484, −0.429) | 0.7224 | 0.7213 | 3.8311 | 3.8310 |
| (−0.059, −0.432, 0.443) | 0.7254 | 0.7246 | 3.8107 | 3.8157 |
| (0.178, −0.005, −0.239) | 0.6895 | 0.6896 | 3.5433 | 3.5432 |
| (0.175, 0.026, −0.278) | 0.6877 | 0.6883 | 3.5503 | 3.5505 |
| (0.135, 0.016, −0.179) | 0.6957 | 0.6957 | 3.5048 | 3.5046 |
| (0.108, 0.068, −0.307) | 0.6904 | 0.6906 | 3.5146 | 3.5143 |
| (0.345, 0.495, 0.261) | 0.7210 | 0.7214 | 3.9198 | 3.9233 |
| (0.342, −0.474, 0.222) | 0.7215 | 0.7214 | 3.9143 | 3.9145 |
| (0.301, −0.484, 0.321) | 0.7151 | 0.7157 | 3.9077 | 3.9055 |
| (0.274, −0.432, 0.193) | 0.7145 | 0.7103 | 3.8547 | 3.8559 |
| (−0.488, 0.329, −0.489) | 0.7211 | 0.7216 | 3.9343 | 3.9346 |
| (−0.491, 0.359, 0.472) | 0.7231 | 0.7232 | 3.9422 | 3.9405 |
| (0.468, 0.349, −0.429) | 0.7212 | 0.7192 | 3.9533 | 3.9555 |
| (0.441, 0.401, 0.443) | 0.7241 | 0.7216 | 3.9406 | 3.9542 |
| (−0.488, 0.495, 0.261) | 0.7186 | 0.7180 | 3.9520 | 3.9472 |
| (−0.491, −0.474, 0.222) | 0.7174 | 0.7168 | 3.9500 | 3.9487 |
| (0.468, −0.484, 0.321) | 0.7263 | 0.7268 | 3.9444 | 3.9546 |
| (0.441, −0.432, 0.193) | 0.7235 | 0.7245 | 3.9282 | 3.9416 |
| (−0.488, 0.495, −0.489) | 0.7277 | 0.7276 | 3.9662 | 3.9676 |
| (−0.491, −0.474, 0.472) | 0.7274 | 0.7270 | 3.9682 | 3.9676 |
| (0.468, −0.484, −0.429) | 0.7244 | 0.7231 | 3.9623 | 3.9589 |
| (0.441, −0.432, 0.443) | 0.7268 | 0.7269 | 3.9379 | 3.9455 |

Over all the bands, weighted by how near each level is to its edge, the root mean square miss is 1.6 meV. The series overshoots the calculated edges by 1 meV at most.

### Valleys and band edges

A valley is a minimum of a band's distance from the gap. Minima with a barrier of under 15 meV between them count as one valley, which is placed at a point of symmetry if it holds one, and its depth is that of its lowest point. These lie within 0.3 eV of their edge. Copies are those that symmetry makes, less any that are joined in that way, and more copies or bands hold more carriers at the same energy.

| Carriers | k | Depth (eV) | Copies | Bands |
| --- | --- | --- | --- | --- |
| holes | (0.5, 0.5, 0.5) | 0.000 | 1 | 1 |
| holes | (0, 0.5, 0.5) | 0.003 | 1 | 1 |
| holes | (0.167, −0.479, 0.25) | 0.049 | 2 | 1 |
| holes | (0.5, 0, 0) | 0.071 | 1 | 1 |
| holes | (0.417, 0.146, 0.042) | 0.112 | 1 | 1 |
| holes | (0.5, 0, 0.5) | 0.140 | 1 | 1 |
| holes | (0.417, 0.188, −0.083) | 0.143 | 2 | 1 |
| holes | (0.5, 0, 0.5) | 0.191 | 1 | 1 |
| holes | (0, 0.5, 0.5) | 0.253 | 1 | 1 |
| electrons | (0, 0, 0) | 0.000 | 1 | 1 |
| electrons | (0, 0, 0.5) | 0.269 | 1 | 1 |

The highest valence band is 0.07 eV wide among the calculated points, and the lowest conduction band 0.53 eV.

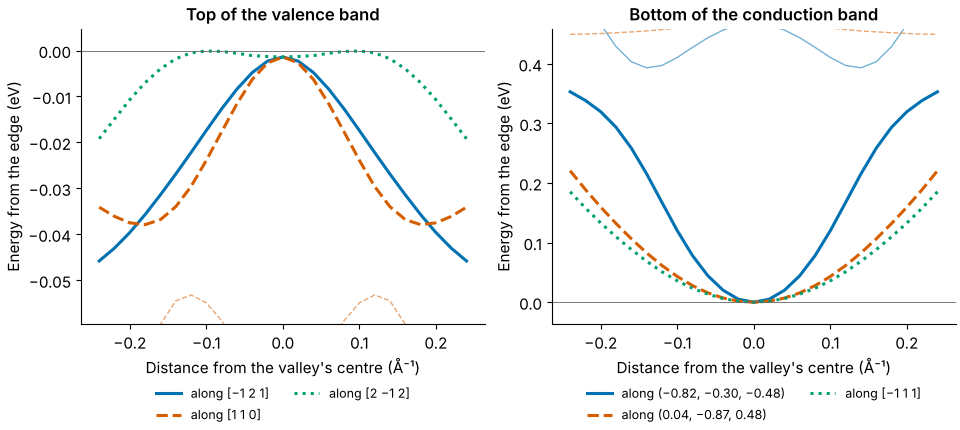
The interpolated bands of Cs3K4Hg9Au2Cl27 (S17) near each edge, in r²SCAN, along the three principal axes of that side's conductivity. Thick lines are the band at the edge, and thin ones any of the next three that come into view. The two panels have their own scales.

The band at the holes' edge, in eV from that edge, through k = (0.5, 0.5, 0.5):

| Distance (Å⁻¹) | Along [−1 2 1] | Along [1 1 0] | Along [2 −1 2] |
| --- | --- | --- | --- |
| −0.24 | −0.0458 | −0.0341 | −0.0192 |
| −0.22 | −0.0430 | −0.0361 | −0.0149 |
| −0.20 | −0.0396 | −0.0375 | −0.0107 |
| −0.18 | −0.0357 | −0.0379 | −0.0070 |
| −0.16 | −0.0314 | −0.0368 | −0.0040 |
| −0.14 | −0.0269 | −0.0340 | −0.0018 |
| −0.12 | −0.0222 | −0.0296 | −0.0005 |
| −0.10 | −0.0174 | −0.0239 | −0.0001 |
| −0.08 | −0.0127 | −0.0177 | −0.0002 |
| −0.06 | −0.0084 | −0.0116 | −0.0006 |
| −0.04 | −0.0048 | −0.0063 | −0.0011 |
| −0.02 | −0.0023 | −0.0027 | −0.0013 |
| 0.00 | −0.0014 | −0.0014 | −0.0014 |
| 0.02 | −0.0023 | −0.0027 | −0.0013 |
| 0.04 | −0.0048 | −0.0063 | −0.0011 |
| 0.06 | −0.0084 | −0.0116 | −0.0006 |
| 0.08 | −0.0127 | −0.0177 | −0.0002 |
| 0.10 | −0.0174 | −0.0239 | −0.0001 |
| 0.12 | −0.0222 | −0.0296 | −0.0005 |
| 0.14 | −0.0269 | −0.0340 | −0.0018 |
| 0.16 | −0.0314 | −0.0368 | −0.0040 |
| 0.18 | −0.0357 | −0.0379 | −0.0070 |
| 0.20 | −0.0396 | −0.0375 | −0.0107 |
| 0.22 | −0.0430 | −0.0361 | −0.0149 |
| 0.24 | −0.0458 | −0.0341 | −0.0192 |

Its rise is its mean move away from the gap at ±0.04 Å⁻¹, and a parabola has m/mₑ = 3.81 eV Å² × k² over that rise. These masses are the fitted series' at this one point, and the next section's average over all the warm carriers.

| Along | Rise (meV) | Mass (mₑ) |
| --- | --- | --- |
| [−1 2 1] | 3.40 | 1.8 |
| [1 1 0] | 4.90 | 1.2 |
| [2 −1 2] | −0.30 | bends towards the gap |

The band at the electrons' edge, in eV from that edge, through k = (0, 0, 0):

| Distance (Å⁻¹) | Along (−0.82, −0.30, −0.48) | Along (0.04, −0.87, 0.48) | Along [−1 1 1] |
| --- | --- | --- | --- |
| −0.24 | 0.3532 | 0.2206 | 0.1854 |
| −0.22 | 0.3386 | 0.1891 | 0.1581 |
| −0.20 | 0.3197 | 0.1596 | 0.1329 |
| −0.18 | 0.2936 | 0.1321 | 0.1098 |
| −0.16 | 0.2586 | 0.1064 | 0.0884 |
| −0.14 | 0.2154 | 0.0827 | 0.0687 |
| −0.12 | 0.1675 | 0.0616 | 0.0511 |
| −0.10 | 0.1201 | 0.0432 | 0.0359 |
| −0.08 | 0.0781 | 0.0278 | 0.0234 |
| −0.06 | 0.0444 | 0.0157 | 0.0135 |
| −0.04 | 0.0200 | 0.0070 | 0.0061 |
| −0.02 | 0.0050 | 0.0018 | 0.0016 |
| 0.00 | 0.0000 | 0.0000 | 0.0000 |
| 0.02 | 0.0050 | 0.0018 | 0.0016 |
| 0.04 | 0.0200 | 0.0070 | 0.0061 |
| 0.06 | 0.0444 | 0.0157 | 0.0135 |
| 0.08 | 0.0781 | 0.0278 | 0.0234 |
| 0.10 | 0.1201 | 0.0432 | 0.0359 |
| 0.12 | 0.1675 | 0.0616 | 0.0511 |
| 0.14 | 0.2154 | 0.0827 | 0.0687 |
| 0.16 | 0.2586 | 0.1064 | 0.0884 |
| 0.18 | 0.2936 | 0.1321 | 0.1098 |
| 0.20 | 0.3197 | 0.1596 | 0.1329 |
| 0.22 | 0.3386 | 0.1891 | 0.1581 |
| 0.24 | 0.3532 | 0.2206 | 0.1854 |

Its rises and masses are found in the same way.

| Along | Rise (meV) | Mass (mₑ) |
| --- | --- | --- |
| (−0.82, −0.30, −0.48) | 20.00 | 0.30 |
| (0.04, −0.87, 0.48) | 7.00 | 0.87 |
| [−1 1 1] | 6.10 | 1.0 |

### Effective masses

The mass that counts for conduction averages over every valley and band that the carriers occupy. With one time τ between collisions, σ = ne²τ/m, so the calculated σ/τ and n give the tensor 1/m without any knowledge of τ.

For holes at 300 K, BoltzTraP2 returned these densities and conductivities, with σ/τ in 10¹⁶ S/(m s):

| Fermi level into the band (eV) | Holes per cm³ | xx | xy | xz | yy | yz | zz |
| --- | --- | --- | --- | --- | --- | --- | --- |
| −0.280 | 1.05×10¹⁶ | 0.0039 | −0.0002 | −0.0011 | 0.0042 | 0.0010 | 0.0035 |
| −0.260 | 2.27×10¹⁶ | 0.0084 | −0.0005 | −0.0023 | 0.0091 | 0.0023 | 0.0076 |
| −0.240 | 4.93×10¹⁶ | 0.0183 | −0.0010 | −0.0050 | 0.0198 | 0.0049 | 0.0165 |
| −0.220 | 1.07×10¹⁷ | 0.0396 | −0.0023 | −0.0109 | 0.0430 | 0.0106 | 0.0357 |
| −0.200 | 2.31×10¹⁷ | 0.0857 | −0.0049 | −0.0237 | 0.0932 | 0.0230 | 0.0773 |
| −0.180 | 5.02×10¹⁷ | 0.1858 | −0.0107 | −0.0513 | 0.2020 | 0.0499 | 0.1675 |
| −0.160 | 1.09×10¹⁸ | 0.4025 | −0.0232 | −0.1112 | 0.4378 | 0.1081 | 0.3629 |
| −0.140 | 2.35×10¹⁸ | 0.8710 | −0.0504 | −0.2406 | 0.9480 | 0.2341 | 0.7855 |
| −0.120 | 5.09×10¹⁸ | 1.8815 | −0.1094 | −0.5196 | 2.0507 | 0.5060 | 1.6975 |
| −0.100 | 1.10×10¹⁹ | 4.0481 | −0.2382 | −1.1178 | 4.4250 | 1.0907 | 3.6558 |
| −0.080 | 2.37×10¹⁹ | 8.6364 | −0.5213 | −2.3837 | 9.4990 | 2.3357 | 7.8147 |
| −0.060 | 5.05×10¹⁹ | 18.1030 | −1.1498 | −4.9933 | 20.1722 | 4.9336 | 16.4478 |

Between those rows, the 1.0×10¹⁷ holes per cm³ of a net doping of 10¹⁷ have this σ/τ, in the same unit:

```
    0.037049    -0.002131    -0.010232
   -0.002131     0.040279     0.009948
   -0.010232     0.009948     0.033399
```

Dividing by ne²/mₑ = 0.2818, also in that unit, gives 1/m in 1/mₑ:

```
    0.13148    -0.00756    -0.03631
   -0.00756     0.14294     0.03530
   -0.03631     0.03530     0.11852
```

Its principal masses are 5.4 along [−1 2 1], 7.7 along [1 1 0] and 13 along [2 −1 2]. The conductivity mass of grains side by side is their harmonic mean, 7.63 mₑ. The Fermi level lies 0.222 eV from the edge, inside the gap, where one parabolic band of free electrons would hold 4.73×10¹⁵ per cm³. The density-of-states mass is therefore (1.00×10¹⁷/4.73×10¹⁵)^(2/3) = 7.64 mₑ.

With four different tenths of the k-points left out of the fit, though never the two at the edges, the conductivity mass is 8.475, 8.077, 7.835 and 7.736. Its largest change, 0.84 mₑ, is taken as the error from the sampling.

For electrons at 300 K, BoltzTraP2 returned these densities and conductivities, with σ/τ in 10¹⁶ S/(m s):

| Fermi level into the band (eV) | Electrons per cm³ | xx | xy | xz | yy | yz | zz |
| --- | --- | --- | --- | --- | --- | --- | --- |
| −0.180 | 1.31×10¹⁶ | 0.0865 | 0.0196 | 0.0318 | 0.0451 | 0.0086 | 0.0525 |
| −0.160 | 2.83×10¹⁶ | 0.1875 | 0.0426 | 0.0689 | 0.0976 | 0.0186 | 0.1137 |
| −0.140 | 6.14×10¹⁶ | 0.4060 | 0.0922 | 0.1491 | 0.2115 | 0.0402 | 0.2462 |
| −0.120 | 1.33×10¹⁷ | 0.8785 | 0.1995 | 0.3227 | 0.4576 | 0.0870 | 0.5328 |
| −0.100 | 2.87×10¹⁷ | 1.8969 | 0.4307 | 0.6967 | 0.9881 | 0.1878 | 1.1502 |
| −0.080 | 6.17×10¹⁷ | 4.0773 | 0.9258 | 1.4976 | 2.1240 | 0.4037 | 2.4720 |
| −0.060 | 1.31×10¹⁸ | 8.6824 | 1.9714 | 3.1893 | 4.5230 | 0.8595 | 5.2622 |
| −0.040 | 2.75×10¹⁸ | 18.1464 | 4.1204 | 6.6664 | 9.4537 | 1.7957 | 10.9909 |
| −0.020 | 5.57×10¹⁸ | 36.6387 | 8.3192 | 13.4617 | 19.0897 | 3.6236 | 22.1635 |
| 0.000 | 1.07×10¹⁹ | 69.9416 | 15.8802 | 25.7007 | 36.4495 | 6.9101 | 42.2157 |
| +0.020 | 1.90×10¹⁹ | 123.7150 | 28.0868 | 45.4524 | 64.5008 | 12.1980 | 74.4145 |
| +0.040 | 3.13×10¹⁹ | 200.9290 | 45.6119 | 73.7384 | 104.8440 | 19.7221 | 120.2560 |
| +0.060 | 4.76×10¹⁹ | 300.9100 | 68.3040 | 110.0390 | 157.2660 | 29.2528 | 178.7680 |
| +0.080 | 6.80×10¹⁹ | 420.4490 | 95.4276 | 152.3940 | 220.4210 | 40.1499 | 246.7770 |
| +0.100 | 9.24×10¹⁹ | 555.2470 | 125.9800 | 197.5030 | 292.7800 | 51.5115 | 319.0980 |

Between those rows, the 1.0×10¹⁷ electrons per cm³ of a net doping of 10¹⁷ have this σ/τ, in the same unit:

```
    0.6617     0.1502     0.2430
    0.1502     0.3447     0.0655
    0.2430     0.0655     0.4013
```

Dividing by ne²/mₑ = 0.2818, also in that unit, gives 1/m in 1/mₑ:

```
    2.348     0.533     0.862
    0.533     1.223     0.232
    0.862     0.232     1.424
```

Its principal masses are 0.33 along (0.82, 0.30, 0.48), 0.93 along (−0.04, 0.87, −0.48) and 1.1 along [−1 1 1]. The conductivity mass of grains side by side is their harmonic mean, 0.601 mₑ. The Fermi level lies 0.127 eV from the edge, inside the gap, where one parabolic band of free electrons would hold 1.82×10¹⁷ per cm³. The density-of-states mass is therefore (1.00×10¹⁷/1.82×10¹⁷)^(2/3) = 0.672 mₑ.

With four different tenths of the k-points left out of the fit, though never the two at the edges, the conductivity mass is 0.6005, 0.5983, 0.6008 and 0.6001. Its largest change, 0.0023 mₑ, is taken as the error from the sampling. BoltzTraP2's four fits and sums, for both carriers, took 18 s on 4 CPUs (Intel Xeon @ 2.80GHz).

Hotter carriers reach further from the edge, where a band is no longer a parabola and other valleys begin:

| Carriers | T (K) | Lightest | Middle | Heaviest | Conductivity mass | Density-of-states mass |
| --- | --- | --- | --- | --- | --- | --- |
| holes | 300 | 5.43 | 7.71 | 12.7 | 7.63 | 7.64 |
| holes | 600 | 8.51 | 13.5 | 24.8 | 12.9 | 7.29 |
| holes | 900 | 10.9 | 18.8 | over 30 | 17.6 | 6.75 |
| electrons | 300 | 0.328 | 0.933 | 1.14 | 0.601 | 0.672 |
| electrons | 600 | 0.384 | 1.04 | 1.34 | 0.697 | 0.709 |
| electrons | 900 | 0.480 | 1.23 | 1.71 | 0.862 | 0.760 |

### The undoped crystal

A band holds carriers as N = 2(m kT/2πħ²)^(3/2) levels at its edge would, with m the density-of-states mass above. Heat then excites nᵢ = √(N_c N_v) exp(−E_g/2kT) of each kind. The gap is 2.708 + 2.195 = 4.903 eV, with the correction from the dielectric-dependent hybrid of r²SCAN, and is kept at its value for atoms at rest. Hybrids differ in how much exact exchange they mix in, and so in the gap. In the calculation of this polymorph's optics, HSE06 widens it by 3.528 − 2.691 = 0.837 eV. That would multiply nᵢ at 300 K by exp((2.195 − 0.837) eV/2kT), which is about 2.6×10¹¹, and shows how uncertain nᵢ is.

| T (K) | N_c (per cm³) | N_v (per cm³) | E_g/2kT | nᵢ (per cm³) | Fermi level above the valence top (eV) |
| --- | --- | --- | --- | --- | --- |
| 300 | 1.38×10¹⁹ | 5.30×10²⁰ | 94.83 | 5.59×10⁻²² | 2.499 |
| 600 | 4.24×10¹⁹ | 1.40×10²¹ | 47.42 | 0.622 | 2.542 |
| 900 | 8.64×10¹⁹ | 2.29×10²¹ | 31.61 | 8.30×10⁶ | 2.579 |

### The Hall effect

With one kind of carrier alone, a Hall measurement gives n/r in place of the carriers' density n. With one time between collisions, the factor r is 1 for a single parabolic band, and departs from it where bands are warped or where light and heavy carriers conduct together. The sums were taken on a mesh of 55×55×33. For each carrier, S is the sum of v²(−∂f/∂E) along an axis, in 1/mₑ, and A is that of the slopes times the band's curvature in the plane of two axes, in 1/mₑ². For a field along axis 3, r₃ = A₁₂/(S₁S₂), and likewise for the others. None is given where the carriers would have to move along an axis with a mass over 3, since they would hop. A time that changes with energy would raise r. The fit and these sums took 13 s on 16 CPUs (AMD EPYC).

For electrons, axes 1, 2 and 3 lie along (−0.82, −0.30, −0.48), (0.04, −0.87, 0.48) and [−1 1 1].

| T (K) | Per cm³ | S₁ | S₂ | S₃ | A₂₃ | A₁₃ | A₁₂ | r₁ | r₂ | r₃ |
| --- | --- | --- | --- | --- | --- | --- | --- | --- | --- | --- |
| 300 | 10¹⁷ | 3.046 | 1.072 | 0.8767 | 0.9427 | 2.679 | 3.277 | 1.00 | 1.00 | 1.00 |
| 300 | 10¹⁹ | 3.017 | 1.061 | 0.8646 | 0.9205 | 2.617 | 3.214 | 1.00 | 1.00 | 1.00 |
| 300 | 10²⁰ | 2.697 | 0.9699 | 0.7669 | 0.7501 | 2.083 | 2.650 | 1.01 | 1.01 | 1.01 |
| 600 | 10¹⁷ | 2.599 | 0.9541 | 0.7514 | 0.7400 | 2.029 | 2.583 | 1.03 | 1.04 | 1.04 |
| 600 | 10¹⁹ | 2.565 | 0.9452 | 0.7419 | 0.7247 | 1.980 | 2.531 | 1.04 | 1.04 | 1.05 |
| 600 | 10²⁰ | 2.249 | 0.8674 | 0.6598 | 0.5977 | 1.558 | 2.076 | 1.05 | 1.06 | 1.07 |
| 900 | 10¹⁷ | 2.069 | 0.7996 | 0.6111 | 0.5453 | 1.425 | 1.900 | 1.12 | 1.14 | 1.15 |
| 900 | 10¹⁹ | 2.042 | 0.7920 | 0.6039 | 0.5349 | 1.392 | 1.864 | 1.13 | 1.14 | 1.16 |
| 900 | 10²⁰ | 1.810 | 0.7263 | 0.5432 | 0.4500 | 1.125 | 1.564 | 1.15 | 1.17 | 1.20 |

### Limits

A mass's error bar is its largest change when a tenth of the k-points is left out of the fit. That covers the sampling alone, and not the functional or the model. Two of the holes' bands meet within 0.1 eV of the edge. The series rounds such a crossing, which can move the mass by more than its error bar. Spin–orbit coupling is left out of S17, though heavy elements make up much of a band edge in the run that relaxed the cell, so that side's mass is uncertain. No Boltzmann mobility is given for holes. The holes' conductivity mass is over 3 electron masses, so they would go only about an atomic spacing between collisions, and band transport doesn't describe them. No Boltzmann mobility is given for electrons. It would need the static permittivity and the elastic constants of this cell from DFT. Whether the crystal can be doped is a question for its defects.

## Thermoelectric transport in Cs3K4Hg9Au2Cl27 (S17)

The bands are VASP's, in r²SCAN, with a Hubbard U where the polymorph has one.

The values are those of state S17, which stands for the polymorph. The bands, and any rates of scattering, are those of the calculation of the carriers.

### From the bands alone

The Seebeck coefficient S is the mean entropy that a carrier takes with it, over its charge. It depends on how the time between collisions changes with energy, and not on its size, so with few carriers, all of one kind, the bands nearly settle it. Rigid bands are filled to each doping. Two simple models show how much it hangs on the scattering: one time for all carriers, and a rate in proportion to the density of states, as sound waves give. σ/τ is the conductivity for each second of that one time. A mean S is tr(σS)/tr σ, in which each direction counts by its conductivity, so off-diagonal terms can put it outside the three entries shown. The second model's rate can turn the sign of S, which is that model's doing and no prediction. Where heat excites about as many carriers as the doping gives, electrons and holes cancel in S, which then hangs on the gap and on the ratio of their times.

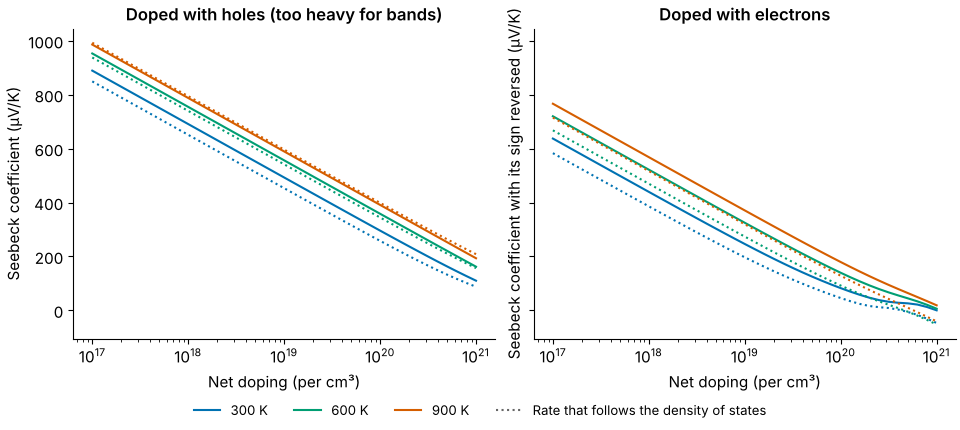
The Seebeck coefficient of Cs3K4Hg9Au2Cl27 (S17) from its bands alone, for grains side by side. Solid lines give every carrier the same time between collisions, and dotted ones a rate of scattering in proportion to the density of states. Where the carriers are too heavy for bands, the values are only formal.

With holes, which are too heavy for band transport, so that these are formal values, BoltzTraP2's sums give the following, with S in μV/K:

| T (K) | Net doping per cm³ | Fermi level into the band (eV) | S xx | S yy | S zz | Mean S | Mean S in the second model | σ/τ (S/(m s)) |
| --- | --- | --- | --- | --- | --- | --- | --- | --- |
| 300 | 10¹⁷ | −0.222 | +862 | +932 | +874 | +890 | +850 | 3.69×10¹⁴ |
| 300 | 3×10¹⁷ | −0.193 | +768 | +837 | +779 | +795 | +755 | 1.11×10¹⁵ |
| 300 | 10¹⁸ | −0.162 | +664 | +734 | +676 | +691 | +651 | 3.69×10¹⁵ |
| 300 | 3×10¹⁸ | −0.134 | +569 | +639 | +581 | +597 | +557 | 1.11×10¹⁶ |
| 300 | 10¹⁹ | −0.102 | +466 | +535 | +477 | +493 | +453 | 3.68×10¹⁶ |
| 300 | 3×10¹⁹ | −0.074 | +371 | +441 | +383 | +399 | +359 | 1.09×10¹⁷ |
| 300 | 10²⁰ | −0.042 | +268 | +338 | +279 | +296 | +258 | 3.54×10¹⁷ |
| 300 | 3×10²⁰ | −0.010 | +174 | +246 | +184 | +204 | +170 | 9.84×10¹⁷ |
| 300 | 10²¹ | +0.033 | +78 | +147 | +81 | +110 | +88 | 2.61×10¹⁸ |
| 600 | 10¹⁷ | −0.493 | +924 | +980 | +934 | +953 | +938 | 2.18×10¹⁴ |
| 600 | 3×10¹⁷ | −0.437 | +829 | +886 | +840 | +859 | +844 | 6.54×10¹⁴ |
| 600 | 10¹⁸ | −0.374 | +726 | +782 | +736 | +755 | +740 | 2.18×10¹⁵ |
| 600 | 3×10¹⁸ | −0.318 | +631 | +687 | +641 | +661 | +646 | 6.53×10¹⁵ |
| 600 | 10¹⁹ | −0.255 | +527 | +584 | +537 | +557 | +542 | 2.17×10¹⁶ |
| 600 | 3×10¹⁹ | −0.198 | +433 | +489 | +443 | +462 | +448 | 6.50×10¹⁶ |
| 600 | 10²⁰ | −0.135 | +329 | +385 | +339 | +359 | +345 | 2.14×10¹⁷ |
| 600 | 3×10²⁰ | −0.075 | +234 | +290 | +245 | +264 | +252 | 6.18×10¹⁷ |
| 600 | 10²¹ | −0.003 | +131 | +184 | +142 | +162 | +157 | 1.82×10¹⁸ |
| 900 | 10¹⁷ | −0.778 | +960 | +1001 | +974 | +986 | +993 | 1.61×10¹⁴ |
| 900 | 3×10¹⁷ | −0.693 | +865 | +906 | +880 | +892 | +899 | 4.82×10¹⁴ |
| 900 | 10¹⁸ | −0.600 | +762 | +802 | +776 | +788 | +795 | 1.61×10¹⁵ |
| 900 | 3×10¹⁸ | −0.515 | +667 | +708 | +681 | +694 | +700 | 4.81×10¹⁵ |
| 900 | 10¹⁹ | −0.421 | +563 | +604 | +578 | +590 | +597 | 1.60×10¹⁶ |
| 900 | 3×10¹⁹ | −0.336 | +469 | +509 | +483 | +495 | +502 | 4.80×10¹⁶ |
| 900 | 10²⁰ | −0.241 | +365 | +405 | +379 | +391 | +399 | 1.59×10¹⁷ |
| 900 | 3×10²⁰ | −0.153 | +270 | +310 | +285 | +297 | +306 | 4.64×10¹⁷ |
| 900 | 10²¹ | −0.050 | +166 | +204 | +184 | +193 | +209 | 1.42×10¹⁸ |

With four different tenths of the k-points left out of the fit, the mean S at 300 K and 10¹⁹ holes per cm³ is +495.3, +492.5, +494.4 and +493.3.

With electrons, BoltzTraP2's sums give the following, with S in μV/K:

| T (K) | Net doping per cm³ | Fermi level into the band (eV) | S xx | S yy | S zz | Mean S | Mean S in the second model | σ/τ (S/(m s)) |
| --- | --- | --- | --- | --- | --- | --- | --- | --- |
| 300 | 10¹⁷ | −0.127 | −639 | −640 | −634 | −638 | −583 | 4.69×10¹⁵ |
| 300 | 3×10¹⁷ | −0.099 | −545 | −545 | −539 | −543 | −489 | 1.41×10¹⁶ |
| 300 | 10¹⁸ | −0.067 | −441 | −442 | −436 | −440 | −386 | 4.69×10¹⁶ |
| 300 | 3×10¹⁸ | −0.038 | −348 | −348 | −342 | −346 | −294 | 1.40×10¹⁷ |
| 300 | 10¹⁹ | −0.002 | −248 | −249 | −242 | −246 | −197 | 4.64×10¹⁷ |
| 300 | 3×10¹⁹ | +0.038 | −164 | −165 | −156 | −161 | −118 | 1.36×10¹⁸ |
| 300 | 10²⁰ | +0.106 | −90 | −92 | −69 | −82 | −46 | 4.16×10¹⁸ |
| 300 | 3×10²⁰ | +0.210 | −43 | −50 | +5 | −33 | −10 | 8.95×10¹⁸ |
| 300 | 10²¹ | +0.394 | 0 | +27 | −32 | 0 | +47 | 1.55×10¹⁹ |
| 600 | 10¹⁷ | −0.313 | −729 | −732 | −703 | −720 | −668 | 4.04×10¹⁵ |
| 600 | 3×10¹⁷ | −0.256 | −635 | −638 | −608 | −626 | −574 | 1.21×10¹⁶ |
| 600 | 10¹⁸ | −0.193 | −531 | −534 | −504 | −522 | −470 | 4.04×10¹⁶ |
| 600 | 3×10¹⁸ | −0.136 | −437 | −440 | −410 | −428 | −376 | 1.21×10¹⁷ |
| 600 | 10¹⁹ | −0.071 | −334 | −337 | −307 | −325 | −274 | 3.99×10¹⁷ |
| 600 | 3×10¹⁹ | −0.006 | −243 | −247 | −213 | −234 | −184 | 1.17×10¹⁸ |
| 600 | 10²⁰ | +0.081 | −151 | −155 | −114 | −140 | −92 | 3.55×10¹⁸ |
| 600 | 3×10²⁰ | +0.195 | −79 | −80 | −43 | −69 | −24 | 8.16×10¹⁸ |
| 600 | 10²¹ | +0.374 | −4 | +18 | −42 | −6 | +52 | 1.37×10¹⁹ |
| 900 | 10¹⁷ | −0.524 | −777 | −778 | −747 | −767 | −715 | 3.27×10¹⁵ |
| 900 | 3×10¹⁷ | −0.439 | −682 | −684 | −652 | −672 | −621 | 9.80×10¹⁵ |
| 900 | 10¹⁸ | −0.346 | −579 | −580 | −549 | −569 | −517 | 3.26×10¹⁶ |
| 900 | 3×10¹⁸ | −0.260 | −484 | −485 | −454 | −474 | −422 | 9.77×10¹⁶ |
| 900 | 10¹⁹ | −0.164 | −381 | −382 | −351 | −371 | −319 | 3.23×10¹⁷ |
| 900 | 3×10¹⁹ | −0.074 | −288 | −289 | −257 | −278 | −227 | 9.45×10¹⁷ |
| 900 | 10²⁰ | +0.037 | −189 | −190 | −159 | −179 | −129 | 2.89×10¹⁸ |
| 900 | 3×10²⁰ | +0.164 | −105 | −102 | −86 | −98 | −46 | 6.88×10¹⁸ |
| 900 | 10²¹ | +0.351 | −16 | −1 | −49 | −19 | +41 | 1.20×10¹⁹ |

With four different tenths of the k-points left out of the fit, the mean S at 300 K and 10¹⁹ electrons per cm³ is −246.4, −245.7, −246.4 and −246.5.

### Limits

The error bar on a Seebeck coefficient from the bands alone is its largest change when a tenth of the k-points is left out of the fit. That covers the sampling alone, and not the functional or the model. Two of the holes' bands meet within 0.1 eV of the edge. The series rounds such a crossing, which can move the mass by more than its error bar. Spin–orbit coupling is left out of S17, though heavy elements make up much of a band edge in the run that relaxed the cell, so that side's mass is uncertain. No power factor is given for holes. The holes' conductivity mass is over 3 electron masses, so they would go only about an atomic spacing between collisions, and band transport doesn't describe them. No power factor is given for electrons. It would need the static permittivity and the elastic constants of this cell from DFT. The holes are so heavy that they may hop, and the Seebeck coefficient of a band then doesn't apply. The bands are taken as rigid, and as they are at 0 K. Whether the crystal can be doped so far, or survives these temperatures, isn't decided here.
